# Simulated properties of Ag4B2OF8, polymorph S1

The nominal charges in Ag4B2OF8 are Ag +1, B +3, O -2 and F -1. A structure search gave the polymorphs and their orderings their names. “The learned potential” is the interatomic potential of that search. Our DFT code, like VASP, is a plane-wave DFT code. These logs supplement a report on the compound, whose other calculations supply the inputs that aren't derived here.

S1, an ordered state, as relaxed in r²SCAN+rVV10 with no U, in fractional coordinates:
P21/m; a 4.355, b 7.324, c 11.746, α 90.0, β 91.2, γ 90.0
Ag 4f 0.065 0.968 0.176
Ag 2c 0.000 0.000 0.500
Ag 2e 0.454 0.250 0.598
B 2e 0.632 0.250 0.343
B 2e 0.559 0.250 0.008
O 2e 0.227 0.750 0.547
F 2e 0.149 0.750 0.746
F 2e 0.425 0.250 0.897
F 4f 0.554 0.909 0.675
F 4f 0.748 0.405 0.019
F 2e 0.006 0.250 0.686
F 2e 0.663 0.750 0.909
Ag has 2 or 6 O/F at 2.15–2.59 Å (uncounted ones from 2.60); B has 4 O/F at 1.39–1.43 Å.
By those neighbours, the Ag polyhedra share corners and edges with one another and form sheets; no two B share an anion. All the bonds between cations and anions together form a three-dimensional network.

A calculation below may use another cell or other axes, or relax the structure again.

## Charges and bonding of Ag4B2OF8 in polymorph S1

It is one ordered structure, in space group P21/m.

Bader's analysis divides space at the surfaces across which the electron density has no gradient, so that each nucleus has a basin. The basins were found in the density of all electrons, rebuilt from the projector-augmented waves, with the weights of Yu and Trinkle in critic2. The smooth valence density was then added up in them, since a grid can't resolve the cusps at the nuclei.

The cell has 30 atoms, and these vectors in Å, which fix the axes x, y and z and all fractional coordinates: a₁ = (4.3549, 0.0000, -0.0322); a₂ = (0.0000, 7.3237, 0.0000); a₃ = (-0.1629, 0.0000, 11.7447). The density is that of r²SCAN+rVV10 in VASP at 600 eV, on a 4×3×2 mesh of k-points, and is tabulated on a grid of 64×108×180 points.

```
       N       E                     dE             d eps       ncg     rms          rms(c)
DAV:   1    -0.297157894393E+03   -0.29716E+03   -0.79302E+00  5808   0.173E+01    0.272E+00
DAV:   2    -0.297060061665E+03    0.97833E-01   -0.56084E-01  6168   0.679E+00    0.142E+00
DAV:   3    -0.297051578124E+03    0.84835E-02   -0.10837E-01  6232   0.174E+00    0.681E-01
DAV:   4    -0.297050018403E+03    0.15597E-02   -0.12211E-02  6408   0.925E-01    0.215E-01
DAV:   5    -0.297049228576E+03    0.78983E-03   -0.34652E-03  7144   0.430E-01    0.628E-02
DAV:   6    -0.297049207521E+03    0.21055E-04   -0.76061E-04  6016   0.195E-01    0.388E-02
DAV:   7    -0.297049079675E+03    0.12785E-03   -0.17104E-04  5736   0.154E-01    0.224E-02
DAV:   8    -0.297049078104E+03    0.15710E-05   -0.14272E-04  5824   0.834E-02    0.113E-02
DAV:   9    -0.297049078955E+03   -0.85123E-06   -0.46141E-05  4368   0.488E-02
   1 F= -.29704908E+03 E0= -.29704908E+03  d E =-.156588E-20
```

This is critic2's table, with the atoms in order of atomic number. Volumes are in bohr³, each of 0.14818 Å³. The last column has the valence electrons in each basin, and the columns cp, ncp and mult, which label the sites, aren't used. Nor are Pop and Lap, the sums of the whole density and its Laplacian, which the cusps spoil.

```
* Integrated atomic properties
# Integrable properties 1 to 4
# Id   cp   ncp   Name  Z   mult     Volume            Pop             Lap          electrons
  1    1    1      B    5   --   7.29457165E+00  2.51138433E+00  1.11622366E-01  5.20228391E-01
  2    2    1      B    5   --   7.29457165E+00  2.51138433E+00  1.11622366E-01  5.20228391E-01
  3    3    2      B    5   --   6.84653117E+00  2.48879020E+00  9.71319952E-02  4.94579037E-01
  4    4    2      B    5   --   6.84653117E+00  2.48879020E+00  9.71319952E-02  4.94579037E-01
  5    5    3      O    8   --   7.73169804E+01  9.29157228E+00 -1.39693117E+00  7.32235177E+00
  6    6    3      O    8   --   7.73169804E+01  9.29157228E+00 -1.39693118E+00  7.32235177E+00
  7    7    4      F    9   --   8.22748438E+01  9.82463954E+00 -2.17037709E-02  7.84146078E+00
  8    8    4      F    9   --   8.22748438E+01  9.82463954E+00 -2.17037709E-02  7.84146078E+00
  9    9    5      F    9   --   8.93505544E+01  9.85833208E+00 -2.91719683E-02  7.85272548E+00
  10   10   5      F    9   --   8.93505544E+01  9.85833208E+00 -2.91719684E-02  7.85272548E+00
  11   11   6      F    9   --   8.69813404E+01  9.79891054E+00  1.66890894E+00  7.85656666E+00
  12   12   6      F    9   --   8.69813404E+01  9.79891054E+00  1.66890894E+00  7.85656666E+00
  13   13   7      F    9   --   7.81493923E+01  9.81903112E+00 -2.83291486E-02  7.83496317E+00
  14   14   7      F    9   --   7.81493923E+01  9.81903112E+00 -2.83291917E-02  7.83496317E+00
  15   15   7      F    9   --   7.81493923E+01  9.81903112E+00 -2.83291572E-02  7.83496317E+00
  16   16   7      F    9   --   7.81493923E+01  9.81903112E+00 -2.83292019E-02  7.83496317E+00
  17   17   6      F    9   --   8.69813404E+01  9.79891054E+00  1.66890894E+00  7.85656666E+00
  18   18   6      F    9   --   8.69813404E+01  9.79891054E+00  1.66890894E+00  7.85656666E+00
  19   19   8      F    9   --   8.21663699E+01  9.69012022E+00 -1.11628866E+01  7.73394025E+00
  20   20   8      F    9   --   8.21663699E+01  9.69012022E+00 -1.11628865E+01  7.73394025E+00
  21   21   9      F    9   --   8.43620062E+01  9.81055897E+00  9.72038856E-03  7.84180616E+00
  22   22   9      F    9   --   8.43620062E+01  9.81055897E+00  9.72038856E-03  7.84180616E+00
  23   23   10     Ag   47  --   1.24989132E+02  4.44327774E+01 -2.34482919E+00  1.81799558E+01
  24   24   10     Ag   47  --   1.24989132E+02  4.44327774E+01 -2.34482935E+00  1.81799558E+01
  25   25   10     Ag   47  --   1.24989132E+02  4.44327774E+01 -2.34482929E+00  1.81799558E+01
  26   26   10     Ag   47  --   1.24989132E+02  4.44327774E+01 -2.34482918E+00  1.81799558E+01
  27   27   11     Ag   47  --   1.27381100E+02  3.30967697E+02  2.58899810E+01  1.83422052E+01
  28   28   11     Ag   47  --   1.27381100E+02  3.30967697E+02  2.58899814E+01  1.83422052E+01
  29   29   12     Ag   47  --   1.26560255E+02  4.55132395E+01 -1.20892635E+01  1.83077235E+01
  30   30   12     Ag   47  --   1.26560255E+02  4.55132395E+01 -1.20892635E+01  1.83077235E+01
------------------------------------------------------------------------------------------------
  Sum                            2.52758589E+03  1.11611554E+03  2.03755235E-10  2.87999984E+02
```

critic2 took 4.5 s, reading the grids included, with 16 threads (AMD EPYC).

The basins hold 288.000 of the cell's 288 valence electrons, and fill 374.55 of its 374.55 Å³. An atom's charge is the valence count that the calculation gives it, less the electrons N in its basin. Its radius is that of a sphere of the basin's volume.

| Site | Atoms | Fractional position | Valence | N | Charge (e) | Volume (Å³) | Radius (Å) |
| --- | --- | --- | --- | --- | --- | --- | --- |
| Ag1 | 4 | 0.065 0.968 0.176 | 19 | 18.180 | +0.820 | 18.52 | 1.64 |
| Ag2 | 2 | 0.000 0.000 0.500 | 19 | 18.342 | +0.658 | 18.88 | 1.65 |
| Ag3 | 2 | 0.454 0.250 0.598 | 19 | 18.308 | +0.692 | 18.75 | 1.65 |
| B1 | 2 | 0.632 0.250 0.343 | 3 | 0.520 | +2.480 | 1.08 | 0.64 |
| B2 | 2 | 0.559 0.250 0.008 | 3 | 0.495 | +2.505 | 1.01 | 0.62 |
| O | 2 | 0.227 0.750 0.547 | 6 | 7.322 | -1.322 | 11.46 | 1.40 |
| F1 | 2 | 0.149 0.750 0.746 | 7 | 7.841 | -0.841 | 12.19 | 1.43 |
| F2 | 2 | 0.425 0.250 0.897 | 7 | 7.853 | -0.853 | 13.24 | 1.47 |
| F3 | 4 | 0.554 0.909 0.675 | 7 | 7.857 | -0.857 | 12.89 | 1.45 |
| F4 | 4 | 0.748 0.405 0.019 | 7 | 7.835 | -0.835 | 11.58 | 1.40 |
| F5 | 2 | 0.006 0.250 0.686 | 7 | 7.734 | -0.734 | 12.18 | 1.43 |
| F6 | 2 | 0.663 0.750 0.909 | 7 | 7.842 | -0.842 | 12.50 | 1.44 |

For an error bar the charges were found again in r²SCAN with lighter settings: 500 eV, a 3×2×1 mesh, a grid of 54×90×144 points and no rVV10.

```
* Integrated atomic properties
# Integrable properties 1 to 4
# Id   cp   ncp   Name  Z   mult     Volume            Pop             Lap          electrons
  1    1    1      B    5   --   7.37209473E+00  2.51065001E+00  3.12503107E-02  5.27870938E-01
  2    2    1      B    5   --   7.37209473E+00  2.51065001E+00  3.12503107E-02  5.27870938E-01
  3    3    2      B    5   --   6.95072553E+00  2.49325598E+00  5.23823820E-02  5.03242535E-01
  4    4    2      B    5   --   6.95072553E+00  2.49325598E+00  5.23823820E-02  5.03242535E-01
  5    5    3      O    8   --   7.70958997E+01  9.27128694E+00 -1.18347567E+00  7.32079735E+00
  6    6    3      O    8   --   7.70958997E+01  9.27128694E+00 -1.18347567E+00  7.32079735E+00
  7    7    4      F    9   --   8.22539760E+01  9.74431185E+00  6.75245512E-02  7.84031883E+00
  8    8    4      F    9   --   8.22539760E+01  9.74431185E+00  6.75245512E-02  7.84031883E+00
  9    9    5      F    9   --   8.92600882E+01  9.83355119E+00 -2.37054301E-01  7.84815833E+00
  10   10   5      F    9   --   8.92600882E+01  9.83355119E+00 -2.37054301E-01  7.84815833E+00
  11   11   6      F    9   --   8.69780957E+01  1.00246126E+01  5.07478864E+00  7.85485927E+00
  12   12   6      F    9   --   8.69780957E+01  1.00246126E+01  5.07478865E+00  7.85485927E+00
  13   13   7      F    9   --   7.81288037E+01  9.68946275E+00  1.46491921E-01  7.83359794E+00
  14   14   7      F    9   --   7.81288037E+01  9.68946275E+00  1.46491923E-01  7.83359794E+00
  15   15   7      F    9   --   7.81288037E+01  9.68946275E+00  1.46491920E-01  7.83359794E+00
  16   16   7      F    9   --   7.81288037E+01  9.68946275E+00  1.46491924E-01  7.83359794E+00
  17   17   6      F    9   --   8.69780957E+01  1.00246126E+01  5.07478865E+00  7.85485927E+00
  18   18   6      F    9   --   8.69780957E+01  1.00246126E+01  5.07478864E+00  7.85485927E+00
  19   19   8      F    9   --   8.18339979E+01  9.63776166E+00 -4.66005356E+00  7.73475878E+00
  20   20   8      F    9   --   8.18339979E+01  9.63776166E+00 -4.66005345E+00  7.73475878E+00
  21   21   9      F    9   --   8.42931872E+01  9.80361562E+00  1.10964741E-01  7.83867089E+00
  22   22   9      F    9   --   8.42931872E+01  9.80361562E+00  1.10964741E-01  7.83867089E+00
  23   23   10     Ag   47  --   1.25201395E+02  4.42743670E+01 -2.52030992E+01  1.81807198E+01
  24   24   10     Ag   47  --   1.25201395E+02  4.42743670E+01 -2.52030992E+01  1.81807198E+01
  25   25   10     Ag   47  --   1.25201395E+02  4.42743670E+01 -2.52030992E+01  1.81807198E+01
  26   26   10     Ag   47  --   1.25201395E+02  4.42743670E+01 -2.52030992E+01  1.81807198E+01
  27   27   11     Ag   47  --   1.27334043E+02  5.54658435E+02  2.96073283E+01  1.83402791E+01
  28   28   11     Ag   47  --   1.27334043E+02  5.54658436E+02  2.96073283E+01  1.83402791E+01
  29   29   12     Ag   47  --   1.26782341E+02  4.41012301E+01  1.61747704E+01  1.83075466E+01
  30   30   12     Ag   47  --   1.26782341E+02  4.41012301E+01  1.61747704E+01  1.83075466E+01
------------------------------------------------------------------------------------------------
  Sum                            2.52758589E+03  1.56006197E+03  2.32006414E-10  2.87999995E+02
```

critic2 took 2.8 s, reading the grids included, with 16 threads (Intel(R) Xeon(R) Processor).

Then they were found with those settings in the hybrid HSE06.

```
       N       E                     dE             d eps       ncg     rms          rms(c)
DAV:   1    -0.146829803388E+03   -0.14683E+03   -0.24545E+00  1648   0.996E+00    0.110E+00
DAV:   2    -0.146860253301E+03   -0.30450E-01   -0.24409E-01  1912   0.358E+00    0.884E-01
DAV:   3    -0.146850994478E+03    0.92588E-02   -0.28153E-02  1700   0.116E+00    0.572E-01
DAV:   4    -0.146847302731E+03    0.36917E-02   -0.78822E-03  1404   0.624E-01    0.380E-01
DAV:   5    -0.146846067514E+03    0.12352E-02   -0.24709E-03   856   0.283E-01    0.274E-01
DAV:   6    -0.146845600967E+03    0.46655E-03   -0.13768E-03   764   0.191E-01    0.203E-01
DAV:   7    -0.146845422539E+03    0.17843E-03   -0.68992E-04   656   0.198E-01    0.154E-01
DAV:   8    -0.146845371012E+03    0.51527E-04   -0.66917E-04   648   0.180E-01    0.114E-01
DAV:   9    -0.146845391487E+03   -0.20476E-04   -0.56522E-04   628   0.169E-01    0.868E-02
DAV:  10    -0.146845430921E+03   -0.39434E-04   -0.45031E-04   620   0.156E-01    0.650E-02
DAV:  11    -0.146845474691E+03   -0.43770E-04   -0.34599E-04   612   0.130E-01    0.501E-02
DAV:  12    -0.146845509985E+03   -0.35294E-04   -0.24557E-04   608   0.119E-01    0.381E-02
DAV:  13    -0.146845537405E+03   -0.27420E-04   -0.17390E-04   608   0.929E-02    0.298E-02
DAV:  14    -0.146845556305E+03   -0.18900E-04   -0.11733E-04   608   0.837E-02
   1 F= -.14684556E+03 E0= -.14684556E+03  d E =-.791963E-23
```

```
* Integrated atomic properties
# Integrable properties 1 to 4
# Id   cp   ncp   Name  Z   mult     Volume            Pop             Lap          electrons
  1    1    1      B    5   --   7.58060142E+00  2.52922718E+00  2.82452943E-02  5.46372258E-01
  2    2    1      B    5   --   7.58060139E+00  2.52922717E+00  2.82452940E-02  5.46372255E-01
  3    3    2      B    5   --   7.14393114E+00  2.51125076E+00  4.64024664E-02  5.21120805E-01
  4    4    2      B    5   --   7.14393114E+00  2.51125076E+00  4.64024663E-02  5.21120808E-01
  5    5    3      O    8   --   7.74704029E+01  9.28025437E+00 -1.04232933E+00  7.32955838E+00
  6    6    3      O    8   --   7.74704030E+01  9.28025438E+00 -1.04233100E+00  7.32955839E+00
  7    7    4      F    9   --   8.24111856E+01  9.74511419E+00  6.89765980E-02  7.84096904E+00
  8    8    4      F    9   --   8.24111856E+01  9.74511419E+00  6.89765779E-02  7.84096903E+00
  9    9    5      F    9   --   8.97708638E+01  9.83407643E+00 -1.98976390E-01  7.84863498E+00
  10   10   5      F    9   --   8.97708636E+01  9.83407643E+00 -1.98976406E-01  7.84863497E+00
  11   11   6      F    9   --   8.74199073E+01  1.00260152E+01  4.06762374E+00  7.85638893E+00
  12   12   6      F    9   --   8.74199075E+01  1.00260152E+01  4.06762296E+00  7.85638893E+00
  13   13   7      F    9   --   7.82384497E+01  9.68919459E+00  1.27236808E-01  7.83297852E+00
  14   14   7      F    9   --   7.82384495E+01  9.68919461E+00  1.27237600E-01  7.83297849E+00
  15   15   7      F    9   --   7.82384495E+01  9.68919460E+00  1.27237374E-01  7.83297849E+00
  16   16   7      F    9   --   7.82384497E+01  9.68919459E+00  1.27237365E-01  7.83297851E+00
  17   17   6      F    9   --   8.74199078E+01  1.00260152E+01  4.06762173E+00  7.85638896E+00
  18   18   6      F    9   --   8.74199072E+01  1.00260152E+01  4.06762437E+00  7.85638891E+00
  19   19   8      F    9   --   8.23908453E+01  9.65429783E+00 -5.47444877E+00  7.75112330E+00
  20   20   8      F    9   --   8.23908450E+01  9.65429784E+00 -5.47445234E+00  7.75112329E+00
  21   21   9      F    9   --   8.44271146E+01  9.80286307E+00  1.09463866E-01  7.83762223E+00
  22   22   9      F    9   --   8.44271145E+01  9.80286308E+00  1.09463870E-01  7.83762222E+00
  23   23   10     Ag   47  --   1.24319843E+02  4.42570339E+01 -2.42685592E+01  1.81637439E+01
  24   24   10     Ag   47  --   1.24319844E+02  4.42570338E+01 -2.42685802E+01  1.81637440E+01
  25   25   10     Ag   47  --   1.24319843E+02  4.42570338E+01 -2.42685747E+01  1.81637440E+01
  26   26   10     Ag   47  --   1.24319843E+02  4.42570339E+01 -2.42685631E+01  1.81637440E+01
  27   27   11     Ag   47  --   1.26719650E+02  5.54651930E+02  2.96095864E+01  1.83292495E+01
  28   28   11     Ag   47  --   1.26719651E+02  5.54651930E+02  2.96096196E+01  1.83292495E+01
  29   29   12     Ag   47  --   1.25921947E+02  4.40822884E+01  1.70004886E+01  1.82891241E+01
  30   30   12     Ag   47  --   1.25921947E+02  4.40822884E+01  1.70004786E+01  1.82891241E+01
------------------------------------------------------------------------------------------------
  Sum                            2.52758589E+03  1.56007158E+03  4.22026858E-11  2.87999995E+02
```

The error bar is the root of the sum of the squares of the two changes in each element's mean. It covers the settings and the choice between these two functionals, and not the choice of how to divide space.

| Element | First run (e) | Lighter settings (e) | HSE06 (e) | ± |
| --- | --- | --- | --- | --- |
| Ag | +0.748 | +0.748 | +0.764 | 0.016 |
| B | +2.493 | +2.484 | +2.466 | 0.020 |
| O | -1.322 | -1.321 | -1.330 | 0.009 |
| F | -0.832 | -0.830 | -0.832 | 0.003 |

Hirshfeld's rule divides space otherwise. It shares the density at each point among the atoms in proportion to their free, neutral densities, and usually gives smaller charges. Here it was applied to the smooth valence density of the first run.

```
* Integrated atomic properties
# Integrable properties 1 to 4
# Id   cp   ncp   Name  Z   mult     Volume            Pop             Lap          electrons
  1    1    1      B    5   --   6.77002097E+01  4.78023387E+00  6.42921120E+00  2.81021422E+00
  2    2    1      B    5   --   6.77002097E+01  4.78023387E+00  6.42921120E+00  2.81021422E+00
  3    3    2      B    5   --   6.74920147E+01  4.74565647E+00  7.10359937E+00  2.77427502E+00
  4    4    2      B    5   --   6.74920147E+01  4.74565647E+00  7.10359937E+00  2.77427502E+00
  5    5    3      O    8   --   5.12592103E+01  8.27509651E+00 -2.06351682E+00  6.30019131E+00
  6    6    3      O    8   --   5.12592103E+01  8.27509651E+00 -2.06351682E+00  6.30019131E+00
  7    7    4      F    9   --   5.80470246E+01  9.13891880E+00 -2.39769744E+00  7.15071891E+00
  8    8    4      F    9   --   5.80470246E+01  9.13891880E+00 -2.39769744E+00  7.15071891E+00
  9    9    5      F    9   --   6.23021402E+01  9.17282968E+00 -2.33944311E+00  7.16194675E+00
  10   10   5      F    9   --   6.23021402E+01  9.17282968E+00 -2.33944311E+00  7.16194675E+00
  11   11   6      F    9   --   6.02006600E+01  9.11008796E+00 -2.39939690E+00  7.16283889E+00
  12   12   6      F    9   --   6.02006600E+01  9.11008796E+00 -2.39939690E+00  7.16283889E+00
  13   13   7      F    9   --   5.61543623E+01  9.13252776E+00 -2.38015454E+00  7.14287292E+00
  14   14   7      F    9   --   5.61543623E+01  9.13252776E+00 -2.38015454E+00  7.14287292E+00
  15   15   7      F    9   --   5.61543623E+01  9.13252776E+00 -2.38015454E+00  7.14287292E+00
  16   16   7      F    9   --   5.61543623E+01  9.13252776E+00 -2.38015454E+00  7.14287292E+00
  17   17   6      F    9   --   6.02006600E+01  9.11008796E+00 -2.39939690E+00  7.16283889E+00
  18   18   6      F    9   --   6.02006600E+01  9.11008796E+00 -2.39939690E+00  7.16283889E+00
  19   19   8      F    9   --   5.82623090E+01  9.23024066E+00 -1.82420090E+00  7.27395285E+00
  20   20   8      F    9   --   5.82623090E+01  9.23024066E+00 -1.82420090E+00  7.27395285E+00
  21   21   9      F    9   --   5.99911042E+01  9.12092267E+00 -2.34208938E+00  7.14614078E+00
  22   22   9      F    9   --   5.99911042E+01  9.12092267E+00 -2.34208938E+00  7.14614078E+00
  23   23   10     Ag   47  --   1.57035009E+02  4.49193047E+01  2.20140142E+00  1.86662759E+01
  24   24   10     Ag   47  --   1.57035009E+02  4.49193047E+01  2.20140142E+00  1.86662759E+01
  25   25   10     Ag   47  --   1.57035009E+02  4.49193047E+01  2.20140142E+00  1.86662759E+01
  26   26   10     Ag   47  --   1.57035009E+02  4.49193047E+01  2.20140142E+00  1.86662759E+01
  27   27   11     Ag   47  --   1.43663672E+02  3.31348093E+02  9.32911447E-01  1.87223009E+01
  28   28   11     Ag   47  --   1.43663672E+02  3.31348094E+02  9.32911445E-01  1.87223009E+01
  29   29   12     Ag   47  --   1.48295196E+02  4.59219395E+01  1.65752567E+00  1.87162757E+01
  30   30   12     Ag   47  --   1.48295196E+02  4.59219395E+01  1.65752567E+00  1.87162757E+01
------------------------------------------------------------------------------------------------
  Sum                            2.52758589E+03  1.11611554E+03  5.63704239E-09  2.87999984E+02
```

critic2 took 8.5 s, reading the grids included, with 16 threads (AMD EPYC).

| Element | Valence | Mean N | Hirshfeld charge (e) | Bader charge (e) |
| --- | --- | --- | --- | --- |
| Ag | 19 | 18.693 | +0.307 | +0.748 |
| B | 3 | 2.792 | +0.208 | +2.493 |
| O | 6 | 6.300 | -0.300 | -1.322 |
| F | 7 | 7.168 | -0.168 | -0.832 |

The nominal charges are oxidation states that were assumed with the composition, and not calculated, so they need not be this structure's. Against them the mean Bader charges are Ag +0.75 for +1 (75%), B +2.49 for +3 (83%), O -1.32 for -2 (66%) and F -0.83 for -1 (83%).

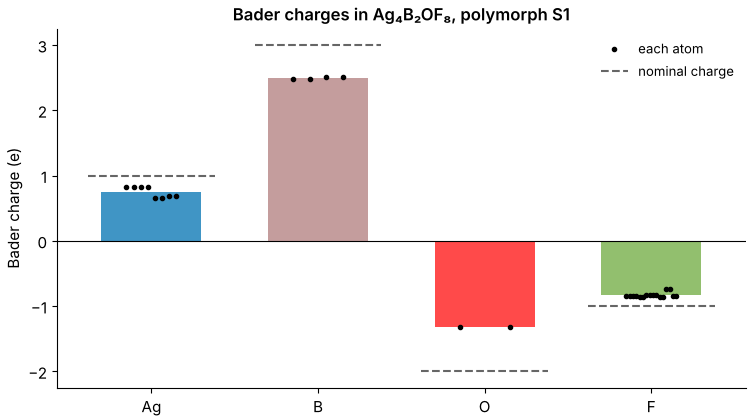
The Bader charge of each atom (dots) and each element's mean (bars), with the assumed nominal charges (dashed).

Neighbours are pairs with no third atom in the sphere that they span, and within 1.2 times either atom's nearest distance, with each distance scaled by the two covalent radii. A contact with under a fifth of the density of the densest one between the same elements is left out, as is one whose line dips twice. Along each pair's straight line the density of all electrons was interpolated, and its least value found. That lies close to the bond critical point of an unbent bond. It is low where closed shells touch, and higher where electrons are shared. Its place divides the distance into two radii.

| Pair | Distance (Å) | In the cell | Least density (e/Å³) | First radius (Å) | Second radius (Å) |
| --- | --- | --- | --- | --- | --- |
| B1–O | 1.415 | 2 | 1.303 | 0.47 | 0.95 |
| B2–F6 | 1.387 | 2 | 1.193 | 0.46 | 0.93 |
| B2–F4 | 1.404 | 4 | 1.134 | 0.46 | 0.94 |
| B2–F2 | 1.415 | 2 | 1.104 | 0.47 | 0.95 |
| B1–F1 | 1.427 | 2 | 1.058 | 0.47 | 0.96 |
| B1–F3 | 1.429 | 4 | 1.050 | 0.47 | 0.96 |
| Ag2–O | 2.149 | 4 | 0.523 | 1.12 | 1.03 |
| Ag3–O | 2.224 | 2 | 0.445 | 1.16 | 1.07 |
| Ag3–F5 | 2.229 | 2 | 0.381 | 1.18 | 1.05 |
| Ag1–F5 | 2.300 | 4 | 0.325 | 1.22 | 1.08 |
| Ag1–F1 | 2.455 | 4 | 0.218 | 1.30 | 1.15 |
| Ag1–F4 | 2.466 | 4 | 0.205 | 1.31 | 1.16 |
| Ag1–F4 | 2.482 | 4 | 0.207 | 1.32 | 1.17 |
| Ag1–F3 | 2.553 | 4 | 0.172 | 1.35 | 1.20 |
| Ag1–F6 | 2.592 | 4 | 0.156 | 1.37 | 1.22 |
| Ag3–F5 | 2.601 | 2 | 0.167 | 1.38 | 1.22 |
| Ag2–Ag3 | 2.912 | 4 | 0.180 | 1.46 | 1.46 |
| Ag1–Ag1 | 3.192 | 2 | 0.096 | 1.60 | 1.60 |

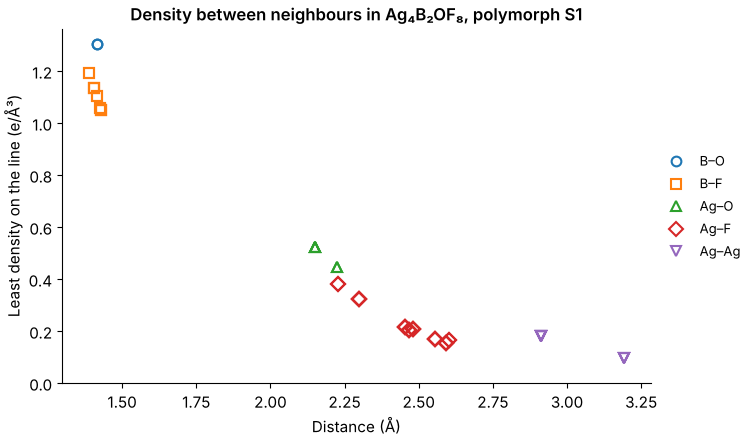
The least electron density on the straight line between each pair of neighbours, against their distance.

This is the density in e/Å³ along the densest contact of each pair of elements, against the share of the way from the first atom to the second.

| Share | B–O, 1.42 Å | B–F, 1.39 Å | Ag–O, 2.15 Å | Ag–F, 2.23 Å | Ag–Ag, 2.91 Å |
| --- | --- | --- | --- | --- | --- |
| 0.15 | 10.6 | 11.3 | 24.8 | 22.7 | 14.4 |
| 0.20 | 3.66 | 3.87 | 15.2 | 14.4 | 6.97 |
| 0.25 | 1.78 | 1.77 | 9.05 | 8.22 | 2.87 |
| 0.30 | 1.34 | 1.25 | 4.62 | 4.08 | 1.23 |
| 0.35 | 1.32 | 1.21 | 2.28 | 1.97 | 0.579 |
| 0.40 | 1.45 | 1.35 | 1.18 | 0.995 | 0.315 |
| 0.45 | 1.66 | 1.59 | 0.701 | 0.562 | 0.21 |
| 0.50 | 1.95 | 1.95 | 0.536 | 0.399 | 0.18 |
| 0.55 | 2.34 | 2.45 | 0.549 | 0.394 | 0.21 |
| 0.60 | 2.87 | 3.17 | 0.705 | 0.515 | 0.315 |
| 0.65 | 3.57 | 4.19 | 1.04 | 0.812 | 0.58 |
| 0.70 | 4.47 | 5.62 | 1.63 | 1.42 | 1.23 |
| 0.75 | 5.54 | 7.49 | 2.6 | 2.56 | 2.9 |
| 0.80 | 6.86 | 9.76 | 4.1 | 4.64 | 7.05 |
| 0.85 | 10.7 | 13.8 | 6.1 | 8.06 | 14.6 |

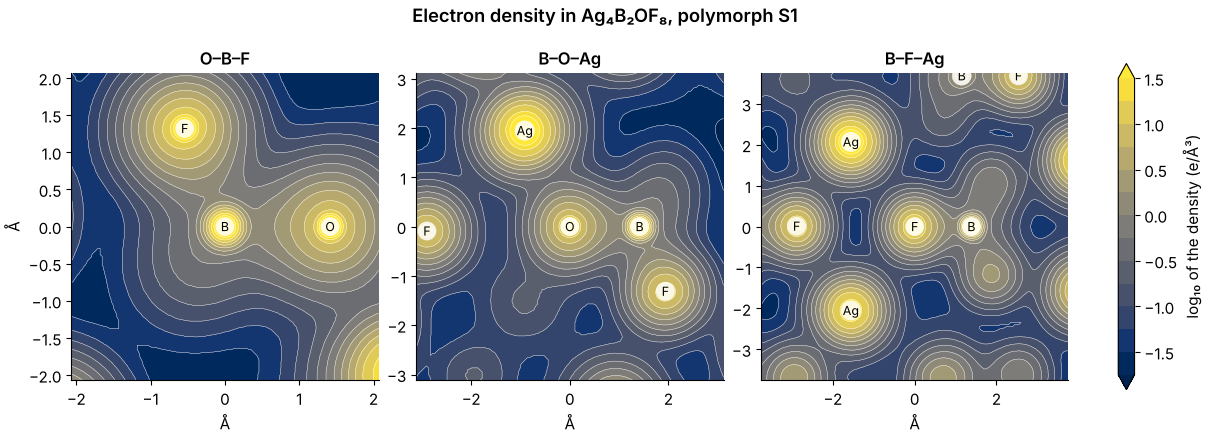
The density of all electrons in planes through O–B–F, B–O–Ag and B–F–Ag, with contours a quarter of a decade apart. Atoms within 0.35 Å of a plane are labelled.

The electron localisation function, ELF, is near 1 where electrons pair, 0.5 in a uniform gas, and near 0 between closed shells. It was found from the smooth valence orbitals on a grid of 28×48×70 points, so it is only qualitative near a nucleus, and means nothing inside the cores. These are its values along the same lines.

| Share | B–O | B–F | Ag–O | Ag–F | Ag–Ag |
| --- | --- | --- | --- | --- | --- |
| 0.25 | 0.50 | 0.35 | 0.60 | 0.61 | 0.53 |
| 0.30 | 0.69 | 0.55 | 0.54 | 0.55 | 0.41 |
| 0.35 | 0.81 | 0.71 | 0.42 | 0.43 | 0.30 |
| 0.40 | 0.87 | 0.80 | 0.25 | 0.26 | 0.21 |
| 0.45 | 0.89 | 0.84 | 0.13 | 0.12 | 0.13 |
| 0.50 | 0.90 | 0.85 | 0.12 | 0.07 | 0.10 |
| 0.55 | 0.89 | 0.85 | 0.23 | 0.12 | 0.13 |
| 0.60 | 0.88 | 0.84 | 0.51 | 0.32 | 0.20 |
| 0.65 | 0.84 | 0.81 | 0.76 | 0.61 | 0.30 |
| 0.70 | 0.78 | 0.76 | 0.85 | 0.79 | 0.42 |
| 0.75 | 0.69 | 0.69 | 0.85 | 0.83 | 0.54 |

| Pair | Mean ELF where the density is least |
| --- | --- |
| B–O | 0.78 |
| B–F | 0.63 |
| Ag–O | 0.14 |
| Ag–F | 0.05 |
| Ag–Ag | 0.08 |

Only the outer shell of B counts in this ELF, which raises it beside that element even where a bond is ionic. A high value there doesn't show covalent bonding.

Its maxima above 0.6 that lie over 0.45 Å from every nucleus mark bonding pairs, lone pairs, or the closed outer shell of an anion or a cation. One this close to a heavy atom can lie inside its core. In a void with almost no density the function is unreliable. Those over 0.5 Å beyond the nearest atom's covalent radius aren't listed. This is the highest beside each site.

| Nearest site | ELF | Fractional position | Distance (Å) | Next nearest | Its distance (Å) |
| --- | --- | --- | --- | --- | --- |
| O | 0.89 | 0.286 0.750 0.600 | 0.66 | B1 | 0.76 |
| F1 | 0.86 | 0.786 0.250 0.214 | 0.54 | B1 | 1.66 |
| F4 | 0.86 | 0.321 0.958 0.000 | 0.54 | B2 | 1.62 |
| F3 | 0.86 | 0.643 0.917 0.643 | 0.55 | B1 | 1.72 |
| F2 | 0.86 | 0.357 0.188 0.886 | 0.56 | B2 | 1.73 |
| F6 | 0.86 | 0.607 0.729 0.871 | 0.52 | B2 | 1.61 |
| F5 | 0.84 | 0.929 0.292 0.657 | 0.57 | Ag3 | 2.19 |
| Ag2 | 0.63 | 0.107 0.521 0.514 | 0.52 | O | 1.80 |
| Ag3 | 0.63 | 0.571 0.250 0.614 | 0.54 | F5 | 2.06 |
| Ag1 | 0.63 | 0.000 0.417 0.800 | 0.55 | F5 | 1.81 |

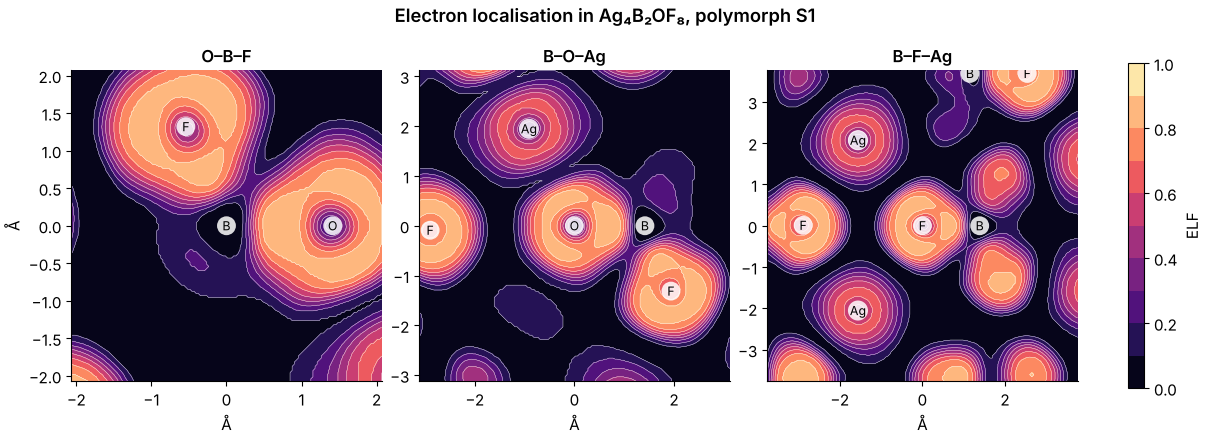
The electron localisation function of the valence electrons in planes through O–B–F, B–O–Ag and B–F–Ag. Atoms within 0.35 Å of a plane are labelled, and values inside their cores mean nothing. Any specks or ragged edges where the density is low are numerical noise.

VASP averages an electron's electrostatic energy in the smooth density over a small sphere round each nucleus. Between atoms of one element, a lower energy tends to bind the core electrons more tightly. It isn't a core level, which also feels exchange and correlation, and the true shape of the atom's own shells inside its sphere. So calculated core levels can split by more or less. These are VASP's values in eV, with the atoms in order of atomic number.

```
 average (electrostatic) potential at core
       1 -31.8707       2 -31.8707       3 -32.3585       4 -32.3585       5-121.3853
       6-121.3853       7-120.1742       8-120.1742       9-120.3120      10-120.3120
      11-120.1744      12-120.1744      13-120.3577      14-120.3577      15-120.3577
      16-120.3577      17-120.1744      18-120.1744      19-119.1236      20-119.1236
      21-120.2845      22-120.2845      23 -94.4941      24 -94.4941      25 -94.4941
      26 -94.4941      27 -95.4710      28 -95.4710      29 -95.2230      30 -95.2230
```

| Site | Energy at the core (eV) | Below the element's mean (eV) | Madelung potential of the Bader charges (V) | Of the nominal charges (V) |
| --- | --- | --- | --- | --- |
| Ag1 | -94.494 | -0.43 | -8.85 | -10.56 |
| Ag2 | -95.471 | +0.55 | -6.84 | -11.02 |
| Ag3 | -95.223 | +0.30 | -7.10 | -10.45 |
| B1 | -31.871 | -0.24 | -31.53 | -39.53 |
| B2 | -32.358 | +0.24 | -31.07 | -36.65 |
| O | -121.385 | 0.00 | +19.23 | +26.32 |
| F1 | -120.174 | +0.05 | +13.05 | +15.40 |
| F2 | -120.312 | +0.19 | +13.68 | +16.61 |
| F3 | -120.174 | +0.05 | +13.45 | +15.63 |
| F4 | -120.358 | +0.24 | +13.55 | +16.71 |
| F5 | -119.124 | -1.00 | +6.90 | +9.36 |
| F6 | -120.284 | +0.16 | +13.34 | +16.34 |

The Madelung potentials are Ewald sums over point charges at the other nuclei. A higher one binds electrons more tightly, but it leaves out the atom's own charge and the shapes of its neighbours, so it need not follow small shifts. Their energy, E = ½ Σ qV, is -9.67 eV per atom with the Bader charges and -14.87 with the nominal ones.

## Thermal expansion and heat capacity of polymorph S1

The phonons here are calculated in the learned interatomic potential that was used for the structure search.

A harmonic crystal doesn't expand. A real one does because its frequencies change with strain, so that straining it can lower the phonons' free energy at the cost of some elastic energy. Two routes are taken. The first expands to first order about the static structure, which gives every direction. The second finds the least of the free energy over several volumes, which also gives the bulk modulus against temperature, but it keeps the static shape of the cell at each volume. Neither includes the change of frequency that the phonons' own amplitudes bring.

### Polymorph S1

The structure (P2_1/m, 30 atoms) was taken from DFT and relaxed again in the learned potential, since phonons need a structure at rest in the forces that are used. Its volume went from 12.485 to 12.829 Å³ per atom, a change of 2.8%, and the furthest that an atom moved within the cell was 0.133 Å. The conventional cell is then a = 4.423, b = 7.454 and c = 11.673 Å, with α = 90.0°, β = 90.4° and γ = 90.0°.

The force constants come from moving each of the 30 atoms of the primitive cell by ±0.02 Å along three axes, in a supercell of 2760 atoms. On a mesh of 14×8×6 wave vectors, which avoids Γ, the frequencies reach 35.20 THz and average 10.73 THz. As interpolated, the lowest is imaginary, at 0.13i THz, and the 0.00% of the modes that are imaginary or under 0.1 THz are left out of every sum.

The softest interpolated modes were calculated again in supercells that hold their wave vectors, which are given in the conventional cell's reciprocal axes.

| q | Atoms in the supercell | Lowest mode as interpolated (THz) | Calculated directly (THz) |
| --- | --- | --- | --- |
| (−1/24, 1/12, 1/12) | 720 | 0.16i | 0.19 |

The mesh's modes are spread as follows, per atom of the crystal. Each mode is divided among the elements by their shares of its kinetic energy.

| Frequency (THz) | All | B | O | F | Ag |
| --- | --- | --- | --- | --- | --- |
| 0.00 to 1.17 | 0.1528 | 0.0027 | 0.0023 | 0.0270 | 0.1208 |
| 1.17 to 2.35 | 0.4700 | 0.0076 | 0.0063 | 0.0958 | 0.3603 |
| 2.35 to 3.52 | 0.4378 | 0.0108 | 0.0054 | 0.2261 | 0.1955 |
| 3.52 to 4.69 | 0.2252 | 0.0104 | 0.0027 | 0.1689 | 0.0432 |
| 4.69 to 5.87 | 0.1996 | 0.0089 | 0.0081 | 0.1555 | 0.0271 |
| 5.87 to 7.04 | 0.0981 | 0.0032 | 0.0090 | 0.0680 | 0.0180 |
| 7.04 to 8.21 | 0.1203 | 0.0037 | 0.0079 | 0.0908 | 0.0180 |
| 8.21 to 9.39 | 0.0328 | 0.0015 | 0.0021 | 0.0242 | 0.0050 |
| 9.39 to 10.56 | 0.0644 | 0.0003 | 0.0002 | 0.0573 | 0.0066 |
| 10.56 to 11.73 | 0.1333 | 0.0004 | 0.0023 | 0.1303 | 0.0004 |
| 11.73 to 12.91 | 0.0821 | 0.0020 | 0.0217 | 0.0568 | 0.0016 |
| 12.91 to 14.08 | 0.0500 | 0.0015 | 0.0116 | 0.0355 | 0.0013 |
| 15.25 to 16.43 | 0.2094 | 0.0158 | 0.0041 | 0.1893 | 0.0002 |
| 16.43 to 17.60 | 0.1650 | 0.0090 | 0.0622 | 0.0927 | 0.0011 |
| 17.60 to 18.77 | 0.0256 | 0.0003 | 0.0139 | 0.0109 | 0.0006 |
| 22.29 to 23.47 | 0.0037 | 0.0002 | 0.0011 | 0.0024 | 0.0000 |
| 23.47 to 24.64 | 0.1297 | 0.0035 | 0.0203 | 0.1058 | 0.0002 |
| 28.16 to 29.33 | 0.0323 | 0.0265 | 0.0005 | 0.0053 | 0.0000 |
| 29.33 to 30.51 | 0.1010 | 0.0830 | 0.0020 | 0.0160 | 0.0000 |
| 30.51 to 31.68 | 0.0558 | 0.0443 | 0.0002 | 0.0112 | 0.0000 |
| 31.68 to 32.85 | 0.1015 | 0.0781 | 0.0112 | 0.0121 | 0.0000 |
| 32.85 to 34.03 | 0.0742 | 0.0584 | 0.0035 | 0.0122 | 0.0000 |
| 34.03 to 35.20 | 0.0352 | 0.0278 | 0.0014 | 0.0061 | 0.0000 |

#### Heat capacity and entropy

With x = hν/kT, a mode adds k·x²eˣ/(eˣ − 1)² to the heat capacity, k[x/(eˣ − 1) − ln(1 − e⁻ˣ)] to the entropy, and hν/2 + kT ln(1 − e⁻ˣ) to the free energy. These are averaged over the mesh, and given per atom. The mean square frequency is 218.93 THz², which corresponds to a Debye temperature of (h/k)·√(5⟨ν²⟩/3) = 917 K.

| T (K) | Free energy (meV) | Energy (meV) | Entropy (k) | Cv (k) | Cv (J/(g K)) |
| --- | --- | --- | --- | --- | --- |
| 0 | 66.56 | 66.56 | 0.0000 | 0.0000 | 0.0000 |
| 30 | 66.35 | 67.03 | 0.2618 | 0.4963 | 0.0997 |
| 40 | 66.05 | 67.54 | 0.4337 | 0.7024 | 0.1410 |
| 50 | 65.60 | 68.23 | 0.6094 | 0.8737 | 0.1754 |
| 75 | 63.83 | 70.47 | 1.0274 | 1.1873 | 0.2384 |
| 100 | 61.21 | 73.27 | 1.4005 | 1.4061 | 0.2824 |
| 125 | 57.82 | 76.49 | 1.7333 | 1.5772 | 0.3167 |
| 150 | 53.76 | 80.05 | 2.0338 | 1.7201 | 0.3454 |
| 200 | 43.83 | 87.98 | 2.5617 | 1.9504 | 0.3917 |
| 250 | 31.79 | 96.79 | 3.0170 | 2.1304 | 0.4278 |
| 300 | 17.91 | 106.29 | 3.4187 | 2.2746 | 0.4568 |
| 350 | 2.39 | 116.35 | 3.7783 | 2.3910 | 0.4801 |
| 400 | −14.60 | 126.86 | 4.1040 | 2.4853 | 0.4991 |
| 450 | −32.94 | 137.74 | 4.4013 | 2.5618 | 0.5144 |
| 500 | −52.50 | 148.91 | 4.6745 | 2.6240 | 0.5269 |
| 600 | −94.93 | 171.95 | 5.1617 | 2.7169 | 0.5456 |
| 700 | −141.27 | 195.66 | 5.5856 | 2.7809 | 0.5584 |
| 800 | −191.05 | 219.83 | 5.9601 | 2.8262 | 0.5675 |
| 900 | −243.88 | 244.33 | 6.2950 | 2.8591 | 0.5741 |
| 1000 | −299.45 | 269.08 | 6.5975 | 2.8838 | 0.5791 |

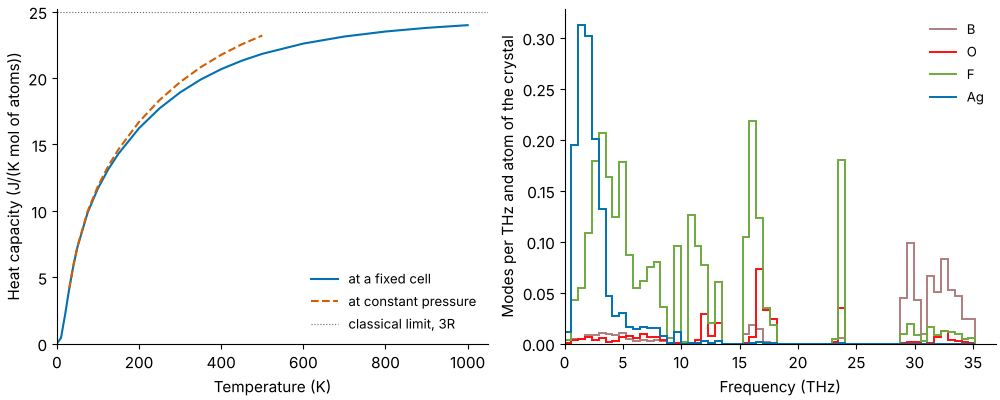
The lattice's heat capacity in S1 (left), and the density of the phonons from which it comes, divided among the elements by their shares of each mode's kinetic energy (right). The curve at constant pressure ends before the strain from warming passes 1.7% in the mean or 3% in one direction.

#### Stiffness

The cell was strained by ±0.6% in each of the six Voigt directions, with shears as engineering strains, and its atoms were relaxed each time. x, y and z are the Cartesian axes in which the conventional cell's unit vectors are a = (1.000, 0.000, 0.000), b = (0.000, 1.000, 0.000), c = (−0.007, 0.000, 1.000). Stresses are in GPa, and positive in tension.

| Strain | xx | yy | zz | yz | xz | xy | Energy (meV/atom) | Largest shift (Å) |
| --- | --- | --- | --- | --- | --- | --- | --- | --- |
| +xx | 0.274 | 0.220 | 0.217 | 0.000 | −0.041 | 0.000 | 0.069 | 0.018 |
| −xx | −0.289 | −0.230 | −0.226 | 0.000 | 0.036 | 0.000 | 0.071 | 0.016 |
| +yy | 0.221 | 0.383 | 0.230 | 0.000 | −0.060 | 0.000 | 0.095 | 0.016 |
| −yy | −0.230 | −0.393 | −0.239 | 0.000 | 0.058 | 0.000 | 0.096 | 0.016 |
| +zz | 0.215 | 0.229 | 0.376 | 0.000 | −0.033 | 0.000 | 0.093 | 0.019 |
| −zz | −0.227 | −0.240 | −0.390 | 0.000 | 0.030 | 0.000 | 0.095 | 0.019 |
| +yz | −0.002 | −0.001 | −0.001 | 0.060 | 0.000 | −0.012 | 0.017 | 0.010 |
| −yz | −0.002 | −0.001 | −0.001 | −0.060 | 0.000 | 0.012 | 0.017 | 0.010 |
| +xz | −0.041 | −0.061 | −0.035 | 0.000 | 0.119 | 0.000 | 0.031 | 0.011 |
| −xz | 0.036 | 0.057 | 0.029 | 0.000 | −0.120 | 0.000 | 0.031 | 0.010 |
| +xy | −0.002 | −0.001 | 0.000 | −0.012 | −0.001 | 0.051 | 0.014 | 0.014 |
| −xy | −0.002 | −0.001 | 0.000 | 0.012 | −0.001 | −0.051 | 0.014 | 0.014 |

Each column of the stiffness is the difference between two such stresses over 0.012. So C₁₁ = (0.274 − (−0.289))/0.012 = 46.9 GPa. Making the matrix symmetric and giving it the relaxed structure's symmetry changes no entry by more than 0.1 GPa.

| C (GPa) | xx | yy | zz | yz | xz | xy |
| --- | --- | --- | --- | --- | --- | --- |
| xx | 46.9 | 37.6 | 36.9 | 0.0 | −6.4 | 0.0 |
| yy | 37.6 | 64.7 | 39.1 | 0.0 | −9.8 | 0.0 |
| zz | 36.9 | 39.1 | 63.8 | 0.0 | −5.3 | 0.0 |
| yz | 0.0 | 0.0 | 0.0 | 10.0 | 0.0 | −2.0 |
| xz | −6.4 | −9.8 | −5.3 | 0.0 | 19.9 | 0.0 |
| xy | 0.0 | 0.0 | 0.0 | −2.0 | 0.0 | 8.5 |

Its least eigenvalue is 7.1 GPa, so it resists every strain. Its inverse is the compliance S, and one over the sum of S's upper left nine entries is the static bulk modulus under even pressure, 40.6 GPa.

#### Grüneisen parameters

The force constants were calculated again in each of the twelve strained cells. A mode with eigenvector e and angular frequency ω then has γᵢ = −⟨e|∂D/∂εᵢ|e⟩/(2ω²) = −∂ln ω/∂εᵢ, where D is the dynamical matrix, and its volume parameter is the mean of γ along x, y and z. The optical modes at Γ are these. Each tensor is given the relaxed structure's symmetry, since a supercell can have less. Modes within 0.005 THz share their mean. No separate long-range electric term is added to the phonons, so the splitting of longitudinal from transverse optical modes is missing at Γ and rough near it.

| Mode | THz | Mostly | γ xx | γ yy | γ zz | γ volume |
| --- | --- | --- | --- | --- | --- | --- |
| 4 | 0.87 | Ag 64% | 7.08 | 5.76 | 4.44 | 5.76 |
| 5 | 1.05 | Ag 94% | 2.29 | 4.02 | 2.60 | 2.97 |
| 6 | 1.11 | Ag 82% | 3.10 | 3.08 | 3.33 | 3.17 |
| 7 | 1.20 | Ag 86% | 2.22 | 1.82 | 4.99 | 3.01 |
| 8 | 1.24 | Ag 88% | 4.77 | 4.82 | 4.91 | 4.84 |
| 9 | 1.30 | Ag 82% | 1.52 | 2.14 | 1.59 | 1.75 |
| 10 | 1.51 | Ag 78% | 0.14 | 0.01 | −0.13 | 0.01 |
| 11 | 1.54 | Ag 82% | 0.84 | 2.35 | 1.80 | 1.66 |
| 12 | 1.77 | Ag 88% | 1.49 | 0.25 | 0.12 | 0.62 |
| 13 | 1.84 | Ag 78% | 1.71 | 1.23 | 1.33 | 1.42 |
| 14 | 1.84 | Ag 66% | 1.71 | 1.23 | 1.33 | 1.42 |
| 15 | 1.89 | Ag 89% | 0.91 | 1.87 | 1.02 | 1.27 |
| 16 | 2.15 | Ag 78% | 1.84 | 2.00 | 2.72 | 2.19 |
| 17 | 2.19 | Ag 56% | 0.57 | 2.27 | 0.08 | 0.97 |
| 18 | 2.24 | Ag 57% | 0.44 | 0.09 | 0.47 | 0.34 |
| 19 | 2.26 | Ag 87% | 1.55 | 2.33 | 1.36 | 1.75 |
| 20 | 2.29 | F 80% | 1.88 | 0.77 | 2.27 | 1.64 |
| 21 | 2.33 | Ag 71% | 1.21 | 2.73 | 0.39 | 1.45 |
| 22 | 2.48 | Ag 75% | 1.38 | 1.41 | −0.01 | 0.93 |
| 23 | 2.49 | F 76% | 2.42 | 1.21 | 1.64 | 1.76 |
| 24 | 2.52 | F 62% | 1.74 | 1.57 | 1.74 | 1.68 |
| 25 | 2.74 | F 79% | 2.80 | 3.48 | 1.60 | 2.63 |
| 26 | 2.83 | Ag 48% | 1.40 | 2.18 | 1.73 | 1.77 |
| 27 | 2.96 | Ag 76% | 1.44 | 1.48 | 0.90 | 1.27 |
| 28 | 3.09 | F 86% | 0.40 | 3.81 | 0.02 | 1.41 |
| 29 | 3.31 | Ag 54% | 1.34 | 1.04 | 2.90 | 1.76 |
| 30 | 3.32 | Ag 73% | 1.34 | 1.04 | 2.90 | 1.76 |
| 31 | 3.37 | F 74% | 1.80 | 2.98 | 0.69 | 1.82 |
| 32 | 3.44 | F 65% | 1.22 | 1.63 | 3.26 | 2.04 |
| 33 | 3.63 | Ag 52% | 2.17 | 1.75 | 2.51 | 2.14 |
| 34 | 3.68 | F 78% | 1.92 | 3.21 | 2.61 | 2.58 |
| 35 | 3.84 | F 93% | 2.15 | 4.79 | 1.23 | 2.72 |
| 36 | 3.89 | F 84% | 1.52 | 3.16 | 2.16 | 2.28 |
| 37 | 4.24 | F 76% | 2.48 | 2.94 | 2.33 | 2.58 |
| 38 | 4.60 | F 67% | 1.96 | 1.99 | 3.36 | 2.44 |
| 39 | 4.63 | F 85% | 2.45 | 2.77 | 2.52 | 2.58 |
| 40 | 4.81 | F 80% | 2.16 | 2.30 | 2.76 | 2.41 |
| 41 | 4.84 | F 56% | 1.43 | 1.27 | 1.83 | 1.51 |
| 42 | 4.96 | F 95% | 3.49 | 3.19 | 2.39 | 3.02 |
| 43 | 5.22 | F 87% | 1.59 | 3.53 | 2.43 | 2.52 |
| 44 | 5.25 | F 68% | 1.12 | 1.26 | 2.14 | 1.51 |
| 45 | 5.46 | F 79% | 2.52 | 1.34 | 2.90 | 2.25 |
| 46 | 6.37 | F 71% | 1.53 | 1.41 | 1.85 | 1.60 |
| 47 | 6.55 | F 52% | 1.44 | 1.48 | 1.65 | 1.52 |
| 48 | 7.01 | F 67% | 1.21 | 0.79 | 1.49 | 1.16 |
| 49 | 7.36 | F 88% | 0.96 | 0.80 | 2.00 | 1.25 |
| 50 | 7.49 | F 60% | 0.66 | 1.18 | 0.94 | 0.93 |
| 51 | 8.26 | F 83% | 1.03 | 1.08 | 1.85 | 1.32 |
| 52 | 8.51 | F 70% | 1.32 | 1.41 | 1.17 | 1.30 |
| 53 | 9.27 | F 88% | 0.28 | 0.64 | 1.39 | 0.77 |
| 54 | 9.79 | F 88% | 0.31 | 0.92 | 1.28 | 0.83 |
| 55 | 10.84 | F 100% | 0.29 | 0.40 | 0.19 | 0.29 |
| 56 | 11.05 | F 100% | 0.33 | 0.14 | 0.32 | 0.27 |
| 57 | 11.24 | F 100% | 0.72 | 0.64 | 0.41 | 0.59 |
| 58 | 11.85 | F 99% | 0.51 | 0.55 | 0.41 | 0.49 |
| 59 | 11.99 | F 68% | −0.23 | 0.20 | 0.18 | 0.05 |
| 60 | 12.14 | F 67% | −0.16 | 0.24 | 0.11 | 0.06 |
| 61 | 12.94 | F 72% | 0.74 | 0.43 | 0.39 | 0.52 |
| 62 | 13.28 | F 73% | 0.75 | 0.56 | 0.37 | 0.56 |
| 63 | 15.49 | F 92% | 0.11 | 0.15 | 0.12 | 0.13 |
| 64 | 15.81 | F 91% | 0.17 | 0.25 | 0.12 | 0.18 |
| 65 | 15.83 | F 91% | 0.09 | 0.04 | 0.14 | 0.09 |
| 66 | 16.03 | F 91% | 0.16 | 0.14 | 0.12 | 0.14 |
| 67 | 16.09 | F 93% | 0.21 | 0.08 | 0.11 | 0.13 |
| 68 | 16.20 | F 93% | 0.17 | 0.17 | 0.03 | 0.12 |
| 69 | 16.35 | F 57% | −0.17 | 0.08 | 0.26 | 0.06 |
| 70 | 16.58 | F 62% | 0.20 | 0.24 | 0.16 | 0.20 |
| 71 | 16.65 | F 53% | −0.20 | 0.14 | 0.25 | 0.06 |
| 72 | 16.79 | F 60% | 0.24 | 0.32 | 0.13 | 0.23 |
| 73 | 17.14 | F 53% | 0.45 | 0.37 | 0.32 | 0.38 |
| 74 | 17.72 | O 56% | 0.53 | 0.52 | 0.36 | 0.47 |
| 75 | 23.51 | F 95% | 0.17 | 0.17 | 0.17 | 0.17 |
| 76 | 23.53 | F 64% | 0.21 | 0.31 | 0.22 | 0.25 |
| 77 | 23.58 | F 67% | 0.23 | 0.30 | 0.22 | 0.25 |
| 78 | 23.65 | F 99% | 0.21 | 0.18 | 0.13 | 0.17 |
| 79 | 28.77 | B 82% | 0.05 | 0.12 | 0.21 | 0.13 |
| 80 | 28.87 | B 82% | 0.04 | 0.13 | 0.20 | 0.12 |
| 81 | 29.86 | B 83% | 0.05 | −0.05 | −0.10 | −0.03 |
| 82 | 29.97 | B 82% | 0.06 | −0.06 | −0.11 | −0.03 |
| 83 | 30.64 | B 79% | 0.21 | 0.11 | 0.00 | 0.11 |
| 84 | 31.36 | B 79% | −0.05 | −0.06 | −0.02 | −0.05 |
| 85 | 31.98 | B 79% | −0.07 | 0.10 | 0.01 | 0.01 |
| 86 | 32.49 | B 76% | 0.30 | 0.38 | 0.48 | 0.39 |
| 87 | 32.63 | B 78% | 0.28 | 0.29 | 0.37 | 0.32 |
| 88 | 33.42 | B 77% | 0.33 | 0.27 | 0.44 | 0.35 |
| 89 | 33.79 | B 80% | 0.30 | 0.22 | 0.02 | 0.18 |
| 90 | 34.97 | B 78% | 0.23 | 0.18 | 0.26 | 0.23 |

Over the whole mesh, with the branches numbered by frequency at each wave vector:

| Branch | Range (THz) | Mean γ | Its standard deviation | Heat capacity at 300 K (k) | Mostly |
| --- | --- | --- | --- | --- | --- |
| 1 | 0.13i to 1.03 | 2.09 | 1.25 | 0.996 | Ag 77% |
| 2 | 0.13 to 1.08 | 1.89 | 1.16 | 0.998 | Ag 77% |
| 3 | 0.38 to 1.21 | 2.26 | 1.17 | 0.998 | Ag 79% |
| 4 | 0.80 to 1.28 | 2.43 | 1.12 | 0.997 | Ag 80% |
| 5 | 1.03 to 1.35 | 2.76 | 1.34 | 0.997 | Ag 83% |
| 6 | 1.05 to 1.39 | 1.97 | 0.81 | 0.997 | Ag 84% |
| 7 | 1.13 to 1.53 | 2.02 | 0.78 | 0.996 | Ag 85% |
| 8 | 1.22 to 1.58 | 2.15 | 0.86 | 0.996 | Ag 85% |
| 9 | 1.27 to 1.68 | 2.07 | 0.72 | 0.995 | Ag 83% |
| 10 | 1.36 to 1.74 | 1.64 | 0.63 | 0.995 | Ag 83% |
| 11 | 1.52 to 1.86 | 1.32 | 0.53 | 0.994 | Ag 80% |
| 12 | 1.61 to 1.92 | 1.37 | 0.53 | 0.993 | Ag 79% |
| 13 | 1.69 to 1.98 | 1.48 | 0.58 | 0.993 | Ag 77% |
| 14 | 1.81 to 2.03 | 1.41 | 0.35 | 0.992 | Ag 72% |
| 15 | 1.91 to 2.15 | 1.42 | 0.37 | 0.991 | Ag 72% |
| 16 | 1.96 to 2.19 | 1.38 | 0.44 | 0.991 | Ag 70% |
| 17 | 1.96 to 2.34 | 1.56 | 0.39 | 0.990 | Ag 67% |
| 18 | 2.14 to 2.36 | 1.53 | 0.58 | 0.989 | Ag 66% |
| 19 | 2.19 to 2.47 | 1.49 | 0.54 | 0.988 | Ag 62% |
| 20 | 2.23 to 2.51 | 1.61 | 0.41 | 0.988 | Ag 60% |
| 21 | 2.36 to 2.62 | 1.56 | 0.39 | 0.987 | Ag 60% |
| 22 | 2.43 to 2.68 | 1.61 | 0.38 | 0.986 | Ag 53% |
| 23 | 2.47 to 2.74 | 1.64 | 0.41 | 0.985 | Ag 51% |
| 24 | 2.56 to 2.76 | 1.86 | 0.42 | 0.985 | F 49% |
| 25 | 2.67 to 3.02 | 1.78 | 0.48 | 0.983 | F 60% |
| 26 | 2.77 to 3.06 | 1.66 | 0.31 | 0.982 | F 59% |
| 27 | 2.84 to 3.13 | 1.52 | 0.30 | 0.981 | F 50% |
| 28 | 2.89 to 3.22 | 1.56 | 0.38 | 0.980 | F 58% |
| 29 | 2.97 to 3.39 | 1.67 | 0.23 | 0.978 | F 57% |
| 30 | 3.02 to 3.50 | 1.73 | 0.23 | 0.977 | F 54% |
| 31 | 3.21 to 3.55 | 1.86 | 0.36 | 0.976 | F 60% |
| 32 | 3.27 to 3.62 | 2.08 | 0.36 | 0.975 | F 64% |
| 33 | 3.44 to 3.69 | 2.33 | 0.28 | 0.973 | F 69% |
| 34 | 3.58 to 3.92 | 2.53 | 0.25 | 0.971 | F 72% |
| 35 | 3.74 to 4.24 | 2.63 | 0.31 | 0.967 | F 76% |
| 36 | 3.90 to 4.32 | 2.79 | 0.17 | 0.966 | F 81% |
| 37 | 4.26 to 4.64 | 2.68 | 0.31 | 0.959 | F 75% |
| 38 | 4.38 to 4.73 | 2.50 | 0.25 | 0.957 | F 77% |
| 39 | 4.58 to 4.77 | 2.55 | 0.16 | 0.954 | F 80% |
| 40 | 4.67 to 4.96 | 2.48 | 0.26 | 0.952 | F 79% |
| 41 | 4.81 to 5.15 | 2.42 | 0.35 | 0.949 | F 78% |
| 42 | 4.94 to 5.26 | 2.37 | 0.24 | 0.947 | F 79% |
| 43 | 5.06 to 5.61 | 2.31 | 0.31 | 0.941 | F 83% |
| 44 | 5.12 to 6.02 | 1.66 | 0.27 | 0.938 | F 74% |
| 45 | 5.38 to 6.17 | 1.84 | 0.26 | 0.932 | F 75% |
| 46 | 5.87 to 6.52 | 1.81 | 0.23 | 0.922 | F 66% |
| 47 | 6.56 to 6.99 | 1.21 | 0.23 | 0.906 | F 68% |
| 48 | 6.87 to 7.24 | 1.07 | 0.21 | 0.901 | F 68% |
| 49 | 7.30 to 7.69 | 1.09 | 0.09 | 0.890 | F 77% |
| 50 | 7.44 to 7.88 | 1.04 | 0.09 | 0.883 | F 81% |
| 51 | 7.54 to 8.52 | 1.21 | 0.05 | 0.874 | F 75% |
| 52 | 7.98 to 8.70 | 1.23 | 0.04 | 0.865 | F 70% |
| 53 | 9.28 to 9.75 | 0.73 | 0.04 | 0.828 | F 89% |
| 54 | 9.45 to 9.86 | 0.75 | 0.04 | 0.824 | F 89% |
| 55 | 10.56 to 10.98 | 0.32 | 0.05 | 0.786 | F 100% |
| 56 | 10.82 to 11.16 | 0.43 | 0.08 | 0.777 | F 100% |
| 57 | 11.07 to 11.44 | 0.39 | 0.09 | 0.770 | F 100% |
| 58 | 11.37 to 11.85 | 0.43 | 0.03 | 0.756 | F 99% |
| 59 | 11.63 to 12.04 | 0.01 | 0.03 | 0.748 | F 66% |
| 60 | 11.88 to 12.21 | 0.04 | 0.03 | 0.740 | F 65% |
| 61 | 12.53 to 13.18 | 0.53 | 0.01 | 0.710 | F 71% |
| 62 | 13.08 to 13.35 | 0.55 | 0.01 | 0.696 | F 71% |
| 63 | 15.50 to 15.66 | 0.14 | 0.01 | 0.610 | F 92% |
| 64 | 15.66 to 15.83 | 0.17 | 0.02 | 0.605 | F 92% |
| 65 | 15.84 to 16.12 | 0.12 | 0.02 | 0.595 | F 92% |
| 66 | 16.02 to 16.16 | 0.13 | 0.01 | 0.592 | F 92% |
| 67 | 16.06 to 16.21 | 0.15 | 0.01 | 0.590 | F 92% |
| 68 | 16.11 to 16.23 | 0.14 | 0.01 | 0.588 | F 92% |
| 69 | 16.35 to 16.56 | 0.08 | 0.01 | 0.578 | F 58% |
| 70 | 16.51 to 16.64 | 0.13 | 0.05 | 0.574 | F 59% |
| 71 | 16.60 to 16.81 | 0.15 | 0.05 | 0.570 | F 58% |
| 72 | 16.66 to 16.92 | 0.21 | 0.01 | 0.565 | F 59% |
| 73 | 17.14 to 17.52 | 0.40 | 0.02 | 0.546 | F 51% |
| 74 | 17.55 to 17.79 | 0.47 | 0.01 | 0.534 | O 54% |
| 75 | 23.45 to 23.54 | 0.23 | 0.03 | 0.345 | F 73% |
| 76 | 23.48 to 23.57 | 0.21 | 0.04 | 0.345 | F 80% |
| 77 | 23.52 to 23.61 | 0.23 | 0.03 | 0.344 | F 73% |
| 78 | 23.55 to 23.65 | 0.17 | 0.00 | 0.342 | F 98% |
| 79 | 28.77 to 29.71 | 0.11 | 0.05 | 0.207 | B 82% |
| 80 | 28.79 to 29.73 | 0.09 | 0.05 | 0.205 | B 82% |
| 81 | 29.69 to 30.26 | −0.01 | 0.05 | 0.195 | B 82% |
| 82 | 29.76 to 30.38 | 0.01 | 0.05 | 0.193 | B 82% |
| 83 | 30.72 to 31.66 | 0.08 | 0.04 | 0.170 | B 79% |
| 84 | 31.36 to 31.93 | −0.01 | 0.07 | 0.165 | B 80% |
| 85 | 31.92 to 32.51 | 0.26 | 0.10 | 0.156 | B 76% |
| 86 | 32.14 to 32.90 | 0.27 | 0.08 | 0.151 | B 77% |
| 87 | 32.34 to 33.44 | 0.21 | 0.07 | 0.146 | B 78% |
| 88 | 32.56 to 33.80 | 0.17 | 0.06 | 0.141 | B 79% |
| 89 | 33.24 to 34.71 | 0.28 | 0.06 | 0.133 | B 78% |
| 90 | 33.94 to 35.20 | 0.31 | 0.06 | 0.122 | B 79% |

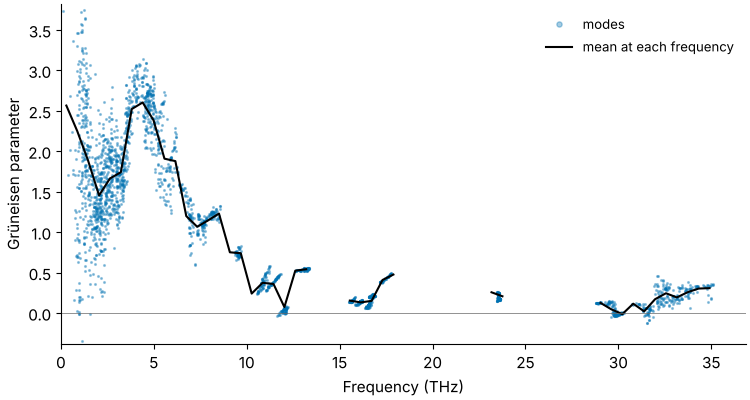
The volume Grüneisen parameters of 2,500 modes of S1 picked at random from the mesh, of which 18 lie outside the plot. A positive one softens as the crystal swells. Modes with a negative one hold 1.4% of the heat capacity at 300 K.

#### Expansion to first order

Warming at a fixed cell builds up a thermal pressure, positive in compression, whose slope with temperature is Σ c·γᵢ/V over the modes, where c is a mode's heat capacity. Letting the cell yield turns that into α = S·Σ c·γ/V. At 300 K, Cv = 2.2746 k per atom and V = 12.829 Å³ per atom, so Cv/V = 2.4479 MPa/K.

| Direction | γ, weighted by heat capacity | Thermal pressure's slope (MPa/K) | α (10⁻⁶/K) |
| --- | --- | --- | --- |
| xx | 1.403 | 3.433 | 44.99 |
| yy | 1.562 | 3.825 | 35.54 |
| zz | 1.360 | 3.328 | 8.58 |
| yz | 0.000 | 0.000 | 0.00 |
| xz | 0.134 | 0.328 | 50.81 |
| xy | 0.000 | 0.000 | 0.00 |

The first three add up to a volume coefficient of 89.1×10⁻⁶/K, and the shears are engineering strains. The tensor's principal values are −4.5, 35.5, 58.0×10⁻⁶/K. Zero-point motion alone swells the static cell by 0.97% in volume. The heat capacity at constant pressure adds T·V·α·C·α, which is 0.0936 k per atom at 300 K.

| T (K) | γ = αBV/Cv | α along a (10⁻⁶/K) | along b | along c | α volume | Volume over the static one (%) | Cp (J/(K mol of atoms)) |
| --- | --- | --- | --- | --- | --- | --- | --- |
| 30 | 2.160 | 19.17 | 11.25 | −2.22 | 28.41 | 0.998 | 4.136 |
| 40 | 2.094 | 24.81 | 16.28 | −2.39 | 38.97 | 1.032 | 5.863 |
| 50 | 2.060 | 29.11 | 20.27 | −1.99 | 47.70 | 1.075 | 7.306 |
| 75 | 1.995 | 35.82 | 26.53 | 0.08 | 62.77 | 1.215 | 9.975 |
| 100 | 1.921 | 39.25 | 29.74 | 2.22 | 71.57 | 1.384 | 11.865 |
| 125 | 1.842 | 41.14 | 31.59 | 3.91 | 77.01 | 1.570 | 13.362 |
| 150 | 1.768 | 42.31 | 32.78 | 5.15 | 80.60 | 1.768 | 14.625 |
| 200 | 1.644 | 43.66 | 34.20 | 6.74 | 84.97 | 2.183 | 16.692 |
| 250 | 1.549 | 44.45 | 35.02 | 7.65 | 87.48 | 2.614 | 18.340 |
| 300 | 1.478 | 44.98 | 35.54 | 8.22 | 89.10 | 3.056 | 19.690 |
| 350 | 1.424 | 45.37 | 35.89 | 8.61 | 90.23 | 3.505 | 20.809 |
| 400 | 1.382 | 45.66 | 36.14 | 8.88 | 91.04 | 3.958 | 21.744 |
| 450 | 1.350 | 45.88 | 36.32 | 9.09 | 91.66 | 4.415 | 22.530 |
| 500 | 1.325 | 46.06 | 36.46 | 9.25 | 92.13 | 4.874 | 23.197 |

Under 30 K the mesh is too coarse for the few modes that count. By 600 K the strain from warming has passed 1.7% in the mean or 3% in one direction, and a theory of first order gives no value.

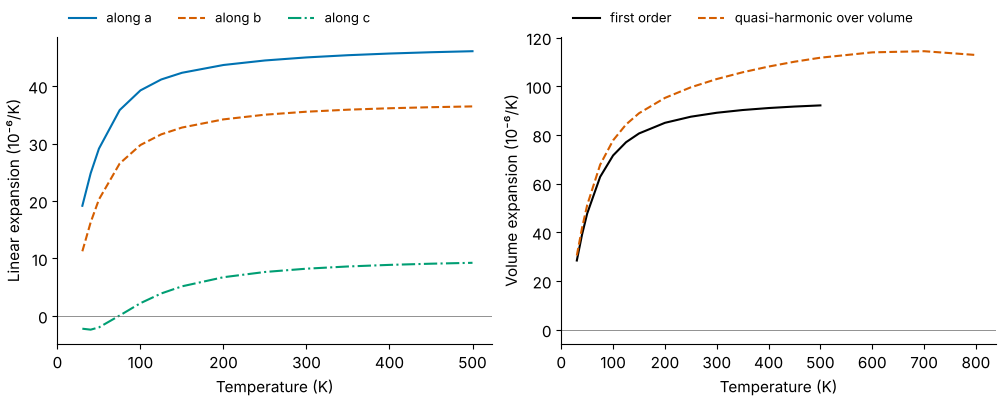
The coefficients of thermal expansion of S1, along the conventional cell's axes to first order (left) and of its volume (right). The first-order curves end before the strain from warming passes 1.7% in the mean or 3% in one direction. The quasi-harmonic curve ends where its least free energy leaves the volumes in the fit, or at 1,000 K.

#### The quasi-harmonic approximation over volume

At each of these volumes the cell's shape and the atoms were relaxed in the static potential, and the phonons were calculated again. Energies are in meV per atom, the static one being measured from the static minimum.

| Change (%) | Volume (Å³/atom) | Static energy | Static pressure (GPa) | Lowest mode (THz) | Mean (THz) | Phonons' free energy at 0 K | 300 K | 600 K | 900 K | In the fit |
| --- | --- | --- | --- | --- | --- | --- | --- | --- | --- | --- |
| −3.5 | 12.380 | 2.26 | 1.708 | 0.11i | 10.932 | 67.81 | 21.58 | −88.01 | −233.64 | yes |
| −2.0 | 12.573 | 0.70 | 0.906 | 0.12i | 10.839 | 67.24 | 19.99 | −90.99 | −238.05 | yes |
| −1.0 | 12.701 | 0.17 | 0.428 | 0.10i | 10.782 | 66.89 | 18.97 | −92.90 | −240.88 | yes |
| 0.0 | 12.829 | 0.00 | 0.000 | 0.14i | 10.729 | 66.56 | 17.91 | −94.92 | −243.87 | yes |
| 1.0 | 12.957 | 0.16 | −0.382 | 0.14i | 10.678 | 66.24 | 16.85 | −96.95 | −246.89 | yes |
| 2.0 | 13.086 | 0.60 | −0.718 | 0.14i | 10.631 | 65.95 | 15.86 | −98.84 | −249.69 | yes |
| 3.5 | 13.278 | 1.70 | −1.108 | 0.15i | 10.572 | 65.59 | 14.48 | −101.49 | −253.63 | yes |
| 5.0 | 13.471 | 3.23 | −1.415 | 0.15i | 10.526 | 65.30 | 13.48 | −103.41 | −256.48 | yes |
| 7.0 | 13.727 | 5.74 | −1.704 | 0.14i | 10.465 | 64.92 | 11.77 | −106.75 | −261.46 | yes |
| 9.5 | 14.048 | 9.38 | −1.906 | 0.16i | 10.428 | 64.69 | 10.45 | −109.36 | −265.37 | yes |

Modes that are imaginary or under 0.1 THz are left out of the sums, and take their entropy with them. So the fit uses the longest run of volumes round the static one in which a real lowest mode keeps a third of its frequency, the share that is left out changes by under 0.05%, the cell relaxed, and the results lie on smooth curves.

The static energy is fitted by a third-order Birch–Murnaghan curve, which gives the calculated pressures within 0.05 GPa, and the phonons' free energy by a parabola, which misses it at 300 K by at most 0.145 meV per atom. Their sum F is least at the equilibrium volume. There B = V·∂²F/∂V², α = (∂s/∂V)/B with s the entropy, and Cp = Cv + T·V·B·α².

| T (K) | Volume (Å³/atom) | B (GPa) | α volume (10⁻⁶/K) | The same to first order | Cp (J/(K mol of atoms)) |
| --- | --- | --- | --- | --- | --- |
| 0 | 12.9518 | 38.5 | 0.0 | 0.0 | 0.000 |
| 50 | 12.9672 | 37.9 | 51.2 | 47.7 | 7.448 |
| 75 | 12.9868 | 37.3 | 67.7 | 62.8 | 10.111 |
| 100 | 13.0106 | 36.7 | 77.8 | 71.6 | 11.988 |
| 125 | 13.0369 | 36.0 | 84.3 | 77.0 | 13.474 |
| 150 | 13.0652 | 35.3 | 88.9 | 80.6 | 14.729 |
| 200 | 13.1257 | 33.9 | 95.2 | 85.0 | 16.787 |
| 250 | 13.1899 | 32.6 | 99.6 | 87.5 | 18.430 |
| 300 | 13.2570 | 31.2 | 103.0 | 89.1 | 19.774 |
| 350 | 13.3262 | 29.9 | 105.7 | 90.2 | 20.883 |
| 400 | 13.3975 | 28.7 | 108.1 | 91.0 | 21.803 |
| 450 | 13.4709 | 27.4 | 110.1 | 91.7 | 22.568 |
| 500 | 13.5460 | 26.3 | 111.7 | 92.1 | 23.206 |
| 600 | 13.6998 | 24.2 | 113.9 | none | 24.185 |
| 700 | 13.8570 | 22.4 | 114.4 | none | 24.865 |
| 800 | 14.0159 | 20.9 | 112.8 | none | 25.321 |

By 900 K the least free energy has left the volumes in the fit, and no value is given.

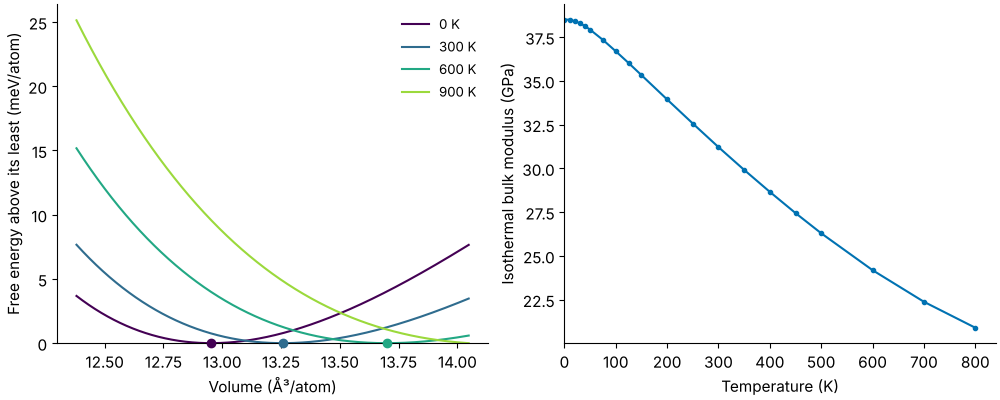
The fitted quasi-harmonic free energy of S1 against volume, each curve measured from its own lowest value, with a dot on each minimum that lies inside the range (left). The bulk modulus is the curvature at the minimum (right).

#### Error bars

The first-order calculation was repeated with a supercell of 1440 atoms, a mesh of 10×6×4 and strains of ±1.0%. Its lowest mode is 0.20i THz. At 300 K the two runs give the following.

| Run | α along a (10⁻⁶/K) | along b | along c | α volume | γ = αBV/Cv | Static B (GPa) | Cp (J/(K mol of atoms)) | Entropy (J/(K mol of atoms)) |
| --- | --- | --- | --- | --- | --- | --- | --- | --- |
| Main | 44.98 | 35.54 | 8.22 | 89.10 | 1.48 | 40.61 | 19.69 | 28.42 |
| Repeated | 45.86 | 34.80 | 10.54 | 91.61 | 1.52 | 40.53 | 19.73 | 28.42 |

The fit over volume was repeated without an outer volume.

| Fit | B (GPa) | α volume (10⁻⁶/K) |
| --- | --- | --- |
| All volumes | 31.21 | 102.96 |
| Without the smallest | 31.93 | 101.52 |
| Without the largest | 29.98 | 109.67 |

| Value | Source | Arithmetic | Change |
| --- | --- | --- | --- |
| Volume expansion, first order (10⁻⁶/K) | supercell, mesh and strain | 91.61 − 89.10 | 2.51 |
| Volume expansion, first order (10⁻⁶/K) | the two theories | 102.96 − 89.10 | 13.86 |
| Volume expansion, quasi-harmonic over volume (10⁻⁶/K) | the two theories | 89.10 − 102.96 | −13.86 |
| Volume expansion, quasi-harmonic over volume (10⁻⁶/K) | the fit's range | 109.67 − 102.96 | 6.71 |
| Grüneisen parameter, αBV/Cv | supercell, mesh and strain | 1.52 − 1.48 | 0.04 |
| Grüneisen parameter, αBV/Cv | the two theories | 13.86 × 0.0166, which is BV/Cv in 10⁶ K | 0.23 |
| Cp (J/(K mol of atoms)) | supercell, mesh and strain | 19.73 − 19.69 | 0.04 |
| Cp (J/(K mol of atoms)) | the expansion's bar | 2 × 14.09/98.05 × 0.78, which is Cp − Cv; 98.05 is the sum of the principal expansions without their signs | 0.22 |
| Vibrational entropy (J/(K mol of atoms)) | supercell, mesh and strain | 28.42 − 28.42 | 0.00 |
| Static bulk modulus (GPa) | supercell, mesh and strain | 40.53 − 40.61 | −0.08 |
| Bulk modulus, quasi-harmonic over volume (GPa) | the fit's range | 29.98 − 31.21 | −1.23 |

A value's bar is the root of the sum of the squares of its changes, and at least one in the last place that is printed.

### The polymorph's values

| At 300 K | Value | Error bar | The bar covers |
| --- | --- | --- | --- |
| Volume expansion, first order (10⁻⁶/K) | 89.1 | ±14.1 | supercell, mesh and strain; the two theories |
| Volume expansion, quasi-harmonic over volume (10⁻⁶/K) | 103.0 | ±15.4 | the two theories; the fit's range |
| Grüneisen parameter, αBV/Cv | 1.48 | ±0.23 | supercell, mesh and strain; the two theories |
| Cp (J/(K mol of atoms)) | 19.69 | ±0.22 | supercell, mesh and strain; the expansion's bar |
| Vibrational entropy (J/(K mol of atoms)) | 28.42 | ±0.01 | supercell, mesh and strain |
| Static bulk modulus (GPa) | 40.6 | ±0.1 | supercell, mesh and strain |
| Bulk modulus, quasi-harmonic over volume (GPa) | 31.2 | ±1.2 | the fit's range |
| Cp (J/(g K)) | 0.476 | ±0.005 | supercell, mesh and strain; the expansion's bar |
| Debye temperature of the hot limit, from the mean square frequency (K) | 917 | not calculated | nothing |

The linear expansion of S1 at 300 K, to first order and in 10⁻⁶/K, is:

| Run | Along a | Along b | Along c | Least principal value | Middle | Greatest |
| --- | --- | --- | --- | --- | --- | --- |
| Main | 45.0 | 35.5 | 8.2 | −4.5 | 35.5 | 58.0 |
| Repeated with other settings | 45.9 | 34.8 | 10.5 | −4.9 | 34.8 | 61.7 |

As a test, six supercells were drawn from the harmonic phonons' own distribution of displacements, with zero-point motion. This is the rms force that the harmonic constants miss in them, as a share of the whole, at the first of 100, 300 and 600 K where it passes 40%. The test's supercell is smaller than the phonons', and has harmonic constants of its own. A large share need not shift an element's mean frequency much.

| T (K) | All atoms of S1 | B | O | F | Ag |
| --- | --- | --- | --- | --- | --- |
| 300 | 37% | 26% | 29% | 44% | 42% |
| 600 | 50% | 32% | 47% | 58% | 57% |

No bar covers anharmonicity beyond the quasi-harmonic level or the functional's error. With the force constants interpolated between the supercell's own wave vectors, S1 has imaginary modes down to 0.16i THz, which are left out of any sum that meets them. At q = (−1/24, 1/12, 1/12) in the conventional cell's reciprocal axes, interpolation gives 0.16i THz, and a supercell that holds that wave vector gives 0.19 THz. So that mode is an artefact of the interpolation. In S1 50% of the rms force at 600 K isn't harmonic, so its values at that temperature and above are rough. For F in S1 44% of the rms force isn't harmonic at 300 K, so that element's motion is rough from there. No separate long-range electric term is added to the phonons, so the splitting of longitudinal from transverse optical modes is missing at Γ and rough near it. Values above room temperature assume that the phase survives.

## Thermal conductivity of the lattice of polymorph S1

The phonons here are calculated in the learned interatomic potential that was used for the structure search.

Phonons carry heat in two ways. Each mode travels as a particle until it is scattered, which gives κ = Σ c·v·v·τ/V from its heat capacity c, group velocity v and lifetime τ. Where branches lie closer together than their widths, heat also passes between them like a wave. That second part, the coherence, comes from the terms of the Green–Kubo formula that join two different branches at one wave vector, each weighted by a Lorentzian of their difference in frequency with the sum of their widths. It is negligible in simple crystals, but its share grows with temperature, and it can dominate in large or soft cells. Both need the modes' widths, and so the cubic part of the energy.

### Polymorph S1

The structure (30 atoms in the primitive cell) is at rest in the potential, and its harmonic constants come from a supercell of 2760 atoms.

#### How anharmonic it is

Six supercells were drawn at each temperature from the harmonic phonons' own distribution of displacements, with zero-point motion and without modes under 0.3 THz. The measure is the rms of the force that the harmonic constants miss, over the rms of the whole force. The test's supercell is smaller than the phonons', and has harmonic constants of its own. Perturbation theory is taken here to be rough where that passes 0.4.

| T (K) | All atoms | B | O | F | Ag |
| --- | --- | --- | --- | --- | --- |
| 100 | 0.244 | 0.227 | 0.210 | 0.266 | 0.283 |
| 300 | 0.367 | 0.260 | 0.294 | 0.445 | 0.418 |
| 600 | 0.505 | 0.324 | 0.474 | 0.581 | 0.573 |

#### Third-order force constants

Each atom of the primitive cell was moved by ±0.03 Å along each axis, together with each atom within 5.00 Å of it, in a supercell of 180 atoms. That took 42,552 supercells. From the force F on a third atom, Φ = −[F(+,+) − F(+,−) − F(−,+) + F(−,−)]/(4h²), where h is the step. The constants were kept for the 22,410 ordered sets of three atoms, the first in the primitive cell, that all lie within that range of one another. They should not depend on the order of the three, and averaging over the orders changed them by 0.34%. They should also sum to zero over any one atom, since moving the whole crystal costs nothing. The cut-off breaks that rule slightly, and restoring it changed them by 0.37%.

#### Widths

A mode decays into two others, or merges with one, at a rate given by the golden rule, and its width is that rate over 2π. The sum runs over a mesh of 216 wave vectors, of which 76 are distinct, with tetrahedra for the conservation of energy. Natural isotopes add a width that doesn't depend on temperature. Widths here are full widths in THz, and a lifetime is τ = 1/(2π × width). These are the optical modes at Γ. The rule fails for a mode that is wider than its frequency, and overstates the isotopes' width in a flat branch. No separate long-range electric term is added to the phonons, so the splitting of longitudinal from transverse optical modes is missing at Γ and rough near it.

| Mode | THz | Width at 100 K | 300 K | 600 K | From isotopes | Lifetime at 300 K (ps) |
| --- | --- | --- | --- | --- | --- | --- |
| 4 | 0.87 | 0.0416 | 0.1357 | 0.2739 | 0.0000 | 1.17 |
| 5 | 1.05 | 0.0432 | 0.1421 | 0.2873 | 0.0001 | 1.12 |
| 6 | 1.11 | 0.0409 | 0.1339 | 0.2705 | 0.0001 | 1.19 |
| 7 | 1.20 | 0.0384 | 0.1232 | 0.2482 | 0.0001 | 1.29 |
| 8 | 1.24 | 0.0530 | 0.1750 | 0.3535 | 0.0002 | 0.909 |
| 9 | 1.30 | 0.0235 | 0.0802 | 0.1624 | 0.0001 | 1.98 |
| 10 | 1.51 | 0.0212 | 0.0707 | 0.1434 | 0.0001 | 2.25 |
| 11 | 1.54 | 0.0533 | 0.1879 | 0.3829 | 0.0001 | 0.847 |
| 12 | 1.77 | 0.0337 | 0.1134 | 0.2299 | 0.0003 | 1.40 |
| 13 | 1.84 | 0.0392 | 0.1268 | 0.2557 | 0.0002 | 1.25 |
| 14 | 1.84 | 0.0464 | 0.1517 | 0.3064 | 0.0001 | 1.05 |
| 15 | 1.89 | 0.0250 | 0.0858 | 0.1745 | 0.0004 | 1.85 |
| 16 | 2.15 | 0.0399 | 0.1245 | 0.2503 | 0.0003 | 1.27 |
| 17 | 2.19 | 0.0490 | 0.1593 | 0.3214 | 0.0002 | 0.998 |
| 18 | 2.24 | 0.0769 | 0.2459 | 0.4957 | 0.0002 | 0.647 |
| 19 | 2.26 | 0.1376 | 0.4223 | 0.8481 | 0.0003 | 0.377 |
| 20 | 2.29 | 0.0760 | 0.2378 | 0.4781 | 0.0000 | 0.669 |
| 21 | 2.33 | 0.0568 | 0.1773 | 0.3565 | 0.0003 | 0.896 |
| 22 | 2.48 | 0.0647 | 0.2001 | 0.4018 | 0.0004 | 0.794 |
| 23 | 2.49 | 0.0841 | 0.2666 | 0.5370 | 0.0000 | 0.597 |
| 24 | 2.52 | 0.0656 | 0.2189 | 0.4437 | 0.0001 | 0.727 |
| 25 | 2.74 | 0.0914 | 0.2884 | 0.5803 | 0.0001 | 0.552 |
| 26 | 2.83 | 0.0605 | 0.1959 | 0.3954 | 0.0001 | 0.812 |
| 27 | 2.96 | 0.0499 | 0.1492 | 0.2986 | 0.0005 | 1.06 |
| 28 | 3.09 | 0.0902 | 0.2780 | 0.5586 | 0.0000 | 0.572 |
| 29 | 3.31 | 0.0791 | 0.2483 | 0.4995 | 0.0002 | 0.640 |
| 30 | 3.32 | 0.0768 | 0.2422 | 0.4881 | 0.0004 | 0.656 |
| 31 | 3.37 | 0.1267 | 0.4005 | 0.8088 | 0.0001 | 0.397 |
| 32 | 3.44 | 0.1363 | 0.4304 | 0.8677 | 0.0001 | 0.370 |
| 33 | 3.63 | 0.1285 | 0.3950 | 0.7930 | 0.0001 | 0.403 |
| 34 | 3.68 | 0.2254 | 0.6862 | 1.3759 | 0.0000 | 0.232 |
| 35 | 3.84 | 0.2203 | 0.6609 | 1.3276 | 0.0000 | 0.241 |
| 36 | 3.89 | 0.1280 | 0.3779 | 0.7553 | 0.0000 | 0.421 |
| 37 | 4.24 | 0.1217 | 0.3626 | 0.7264 | 0.0000 | 0.439 |
| 38 | 4.60 | 0.2009 | 0.6115 | 1.2319 | 0.0003 | 0.260 |
| 39 | 4.63 | 0.1167 | 0.3465 | 0.6939 | 0.0000 | 0.459 |
| 40 | 4.81 | 0.1489 | 0.4356 | 0.8711 | 0.0001 | 0.365 |
| 41 | 4.84 | 0.2433 | 0.7550 | 1.5286 | 0.0001 | 0.211 |
| 42 | 4.96 | 0.0654 | 0.1942 | 0.3923 | 0.0000 | 0.819 |
| 43 | 5.22 | 0.2198 | 0.6133 | 1.2194 | 0.0001 | 0.259 |
| 44 | 5.25 | 0.1348 | 0.4233 | 0.8537 | 0.0001 | 0.376 |
| 45 | 5.46 | 0.2081 | 0.5823 | 1.1579 | 0.0001 | 0.273 |
| 46 | 6.37 | 0.2206 | 0.6582 | 1.3236 | 0.0001 | 0.242 |
| 47 | 6.55 | 0.1225 | 0.3867 | 0.7840 | 0.0000 | 0.412 |
| 48 | 7.01 | 0.1509 | 0.4497 | 0.9200 | 0.0005 | 0.353 |
| 49 | 7.36 | 0.1336 | 0.3808 | 0.7591 | 0.0001 | 0.418 |
| 50 | 7.49 | 0.1318 | 0.3913 | 0.7855 | 0.0002 | 0.407 |
| 51 | 8.26 | 0.1663 | 0.4565 | 0.9090 | 0.0005 | 0.348 |
| 52 | 8.51 | 0.1814 | 0.5368 | 1.0859 | 0.0007 | 0.296 |
| 53 | 9.27 | 0.1192 | 0.3013 | 0.5927 | 0.0000 | 0.528 |
| 54 | 9.79 | 0.1526 | 0.3711 | 0.7255 | 0.0000 | 0.429 |
| 55 | 10.84 | 0.0115 | 0.0604 | 0.1327 | 0.0000 | 2.64 |
| 56 | 11.05 | 0.0258 | 0.1481 | 0.3261 | 0.0000 | 1.07 |
| 57 | 11.24 | 0.0119 | 0.0640 | 0.1407 | 0.0000 | 2.49 |
| 58 | 11.85 | 0.0491 | 0.2397 | 0.5178 | 0.0000 | 0.664 |
| 59 | 11.99 | 0.1107 | 0.2889 | 0.5758 | 0.0025 | 0.546 |
| 60 | 12.14 | 0.1087 | 0.2666 | 0.5293 | 0.0021 | 0.592 |
| 61 | 12.94 | 0.0590 | 0.1525 | 0.3117 | 0.0010 | 1.04 |
| 62 | 13.28 | 0.1971 | 0.5194 | 1.0647 | 0.0017 | 0.305 |
| 63 | 15.49 | 0.0797 | 0.1629 | 0.3162 | 0.0000 | 0.977 |
| 64 | 15.81 | 0.0886 | 0.1723 | 0.3255 | 0.0151 | 0.849 |
| 65 | 15.83 | 0.0831 | 0.1563 | 0.2926 | 0.0000 | 1.02 |
| 66 | 16.03 | 0.0304 | 0.0618 | 0.1243 | 0.0271 | 1.79 |
| 67 | 16.09 | 0.0169 | 0.0374 | 0.0806 | 0.0193 | 2.81 |
| 68 | 16.20 | 0.0736 | 0.1386 | 0.2619 | 0.0118 | 1.06 |
| 69 | 16.35 | 0.0808 | 0.2027 | 0.4153 | 0.0003 | 0.784 |
| 70 | 16.58 | 0.1728 | 0.3748 | 0.7293 | 0.0268 | 0.396 |
| 71 | 16.65 | 0.1082 | 0.2872 | 0.5959 | 0.0092 | 0.537 |
| 72 | 16.79 | 0.0609 | 0.1442 | 0.3001 | 0.0182 | 0.980 |
| 73 | 17.14 | 0.0385 | 0.1063 | 0.2251 | 0.0000 | 1.50 |
| 74 | 17.72 | 0.1076 | 0.2384 | 0.4596 | 0.0152 | 0.627 |
| 75 | 23.51 | 0.0451 | 0.0712 | 0.1263 | 0.0082 | 2.01 |
| 76 | 23.53 | 0.2106 | 0.3232 | 0.5624 | 0.0790 | 0.396 |
| 77 | 23.58 | 0.1677 | 0.2588 | 0.4526 | 0.0319 | 0.547 |
| 78 | 23.65 | 0.0058 | 0.0105 | 0.0203 | 0.0000 | 15.1 |
| 79 | 28.77 | 0.2308 | 0.4928 | 0.9379 | 0.0405 | 0.298 |
| 80 | 28.87 | 0.1408 | 0.3561 | 0.7024 | 1.8453 | 0.0723 |
| 81 | 29.86 | 0.2660 | 0.4124 | 0.7155 | 2.5286 | 0.0541 |
| 82 | 29.97 | 0.2285 | 0.4256 | 0.7821 | 1.9299 | 0.0676 |
| 83 | 30.64 | 0.0955 | 0.3702 | 0.7842 | 0.0000 | 0.430 |
| 84 | 31.36 | 0.1755 | 0.6455 | 1.3538 | 0.3443 | 0.161 |
| 85 | 31.98 | 0.1361 | 0.4040 | 0.8176 | 0.1170 | 0.305 |
| 86 | 32.49 | 0.1637 | 0.4555 | 0.9037 | 0.6597 | 0.143 |
| 87 | 32.63 | 0.1314 | 0.3613 | 0.7158 | 0.7384 | 0.145 |
| 88 | 33.42 | 0.2493 | 0.4755 | 0.8611 | 0.2683 | 0.214 |
| 89 | 33.79 | 0.2970 | 0.6789 | 1.2769 | 0.3317 | 0.157 |
| 90 | 34.97 | 0.3580 | 0.6475 | 1.1461 | 0.3424 | 0.161 |

Over the whole mesh at 300 K, with the branches numbered by frequency and the means weighted by heat capacity:

| Branch | Mean THz | Heat capacity (kJ/(m³ K)) | Mean speed (km/s) | Mean width (THz) | Particle conductivity (mW/(m K)) |
| --- | --- | --- | --- | --- | --- |
| 1 | 0.78 | 35.7 | 0.783 | 0.0643 | 50.7 |
| 2 | 0.86 | 35.6 | 0.754 | 0.0670 | 47.0 |
| 3 | 1.01 | 35.6 | 0.604 | 0.0832 | 34.1 |
| 4 | 1.08 | 35.8 | 0.529 | 0.0969 | 8.4 |
| 5 | 1.17 | 35.8 | 0.327 | 0.1139 | 2.5 |
| 6 | 1.24 | 35.8 | 0.399 | 0.1049 | 3.9 |
| 7 | 1.31 | 35.7 | 0.409 | 0.1136 | 6.3 |
| 8 | 1.37 | 35.7 | 0.404 | 0.1207 | 3.7 |
| 9 | 1.46 | 35.7 | 0.534 | 0.1184 | 6.6 |
| 10 | 1.54 | 35.7 | 0.547 | 0.1123 | 7.2 |
| 11 | 1.68 | 35.7 | 0.520 | 0.1083 | 6.0 |
| 12 | 1.78 | 35.6 | 0.544 | 0.1172 | 6.8 |
| 13 | 1.86 | 35.6 | 0.413 | 0.1311 | 4.9 |
| 14 | 1.94 | 35.6 | 0.406 | 0.1460 | 3.2 |
| 15 | 2.02 | 35.6 | 0.391 | 0.1612 | 2.7 |
| 16 | 2.09 | 35.5 | 0.381 | 0.1753 | 2.7 |
| 17 | 2.17 | 35.5 | 0.486 | 0.2056 | 3.2 |
| 18 | 2.24 | 35.5 | 0.458 | 0.2230 | 2.3 |
| 19 | 2.34 | 35.5 | 0.447 | 0.2163 | 2.2 |
| 20 | 2.41 | 35.4 | 0.400 | 0.2356 | 1.7 |
| 21 | 2.49 | 35.4 | 0.388 | 0.2207 | 1.8 |
| 22 | 2.54 | 35.4 | 0.418 | 0.2252 | 1.8 |
| 23 | 2.63 | 35.3 | 0.412 | 0.2237 | 1.8 |
| 24 | 2.70 | 35.3 | 0.300 | 0.2242 | 1.1 |
| 25 | 2.83 | 35.3 | 0.440 | 0.2350 | 2.0 |
| 26 | 2.92 | 35.2 | 0.437 | 0.2437 | 2.1 |
| 27 | 3.00 | 35.2 | 0.367 | 0.2304 | 1.5 |
| 28 | 3.07 | 35.2 | 0.393 | 0.2522 | 1.6 |
| 29 | 3.22 | 35.1 | 0.472 | 0.2943 | 1.9 |
| 30 | 3.29 | 35.1 | 0.524 | 0.3022 | 2.0 |
| 31 | 3.40 | 35.0 | 0.431 | 0.3623 | 1.1 |
| 32 | 3.46 | 35.0 | 0.492 | 0.4122 | 1.5 |
| 33 | 3.57 | 34.9 | 0.407 | 0.4754 | 0.8 |
| 34 | 3.73 | 34.8 | 0.540 | 0.4899 | 1.5 |
| 35 | 3.95 | 34.7 | 0.558 | 0.4812 | 1.6 |
| 36 | 4.06 | 34.6 | 0.556 | 0.4507 | 1.8 |
| 37 | 4.45 | 34.4 | 0.628 | 0.4229 | 2.3 |
| 38 | 4.56 | 34.3 | 0.538 | 0.4619 | 1.5 |
| 39 | 4.69 | 34.2 | 0.351 | 0.4625 | 0.8 |
| 40 | 4.81 | 34.2 | 0.460 | 0.4257 | 1.1 |
| 41 | 4.96 | 34.0 | 0.463 | 0.4637 | 1.1 |
| 42 | 5.08 | 34.0 | 0.534 | 0.4916 | 1.2 |
| 43 | 5.35 | 33.8 | 0.520 | 0.5661 | 1.0 |
| 44 | 5.48 | 33.7 | 0.841 | 0.4459 | 3.5 |
| 45 | 5.79 | 33.4 | 0.795 | 0.4788 | 3.1 |
| 46 | 6.21 | 33.1 | 0.858 | 0.4895 | 3.3 |
| 47 | 6.85 | 32.5 | 0.495 | 0.4385 | 1.4 |
| 48 | 7.04 | 32.3 | 0.516 | 0.4303 | 1.3 |
| 49 | 7.44 | 31.9 | 0.602 | 0.3731 | 2.3 |
| 50 | 7.67 | 31.7 | 0.553 | 0.3335 | 2.1 |
| 51 | 7.99 | 31.4 | 0.781 | 0.4410 | 2.6 |
| 52 | 8.30 | 31.0 | 0.607 | 0.4781 | 1.4 |
| 53 | 9.50 | 29.7 | 0.444 | 0.2993 | 1.8 |
| 54 | 9.63 | 29.5 | 0.382 | 0.2997 | 1.0 |
| 55 | 10.77 | 28.2 | 0.373 | 0.0615 | 3.8 |
| 56 | 11.01 | 27.9 | 0.353 | 0.0875 | 3.1 |
| 57 | 11.22 | 27.6 | 0.434 | 0.0884 | 4.3 |
| 58 | 11.59 | 27.1 | 0.471 | 0.1781 | 2.3 |
| 59 | 11.85 | 26.8 | 0.358 | 0.2748 | 0.8 |
| 60 | 12.06 | 26.5 | 0.332 | 0.2434 | 0.8 |
| 61 | 12.88 | 25.5 | 0.643 | 0.2136 | 2.9 |
| 62 | 13.26 | 25.0 | 0.324 | 0.4244 | 0.6 |
| 63 | 15.60 | 21.9 | 0.155 | 0.2369 | 0.2 |
| 64 | 15.74 | 21.7 | 0.223 | 0.2270 | 0.3 |
| 65 | 16.00 | 21.4 | 0.273 | 0.1388 | 0.7 |
| 66 | 16.07 | 21.3 | 0.160 | 0.0837 | 0.4 |
| 67 | 16.15 | 21.2 | 0.176 | 0.1044 | 0.5 |
| 68 | 16.19 | 21.1 | 0.123 | 0.1257 | 0.2 |
| 69 | 16.47 | 20.7 | 0.202 | 0.2221 | 0.2 |
| 70 | 16.59 | 20.6 | 0.168 | 0.2985 | 0.1 |
| 71 | 16.70 | 20.4 | 0.216 | 0.2645 | 0.2 |
| 72 | 16.82 | 20.3 | 0.250 | 0.1706 | 0.5 |
| 73 | 17.34 | 19.6 | 0.429 | 0.1332 | 1.9 |
| 74 | 17.68 | 19.2 | 0.301 | 0.2380 | 0.6 |
| 75 | 23.50 | 12.4 | 0.083 | 0.2458 | 0.0 |
| 76 | 23.52 | 12.4 | 0.093 | 0.1879 | 0.1 |
| 77 | 23.56 | 12.3 | 0.096 | 0.2606 | 0.1 |
| 78 | 23.61 | 12.3 | 0.100 | 0.0252 | 0.4 |
| 79 | 29.25 | 7.4 | 0.849 | 1.3598 | 0.3 |
| 80 | 29.36 | 7.4 | 0.900 | 1.3788 | 0.5 |
| 81 | 29.90 | 7.0 | 0.536 | 2.3445 | 0.1 |
| 82 | 29.97 | 6.9 | 0.609 | 2.0230 | 0.1 |
| 83 | 31.29 | 6.1 | 1.122 | 1.1615 | 0.7 |
| 84 | 31.61 | 5.9 | 0.742 | 1.6270 | 0.3 |
| 85 | 32.20 | 5.6 | 0.842 | 1.0350 | 0.3 |
| 86 | 32.49 | 5.4 | 0.858 | 1.1294 | 0.2 |
| 87 | 32.83 | 5.2 | 1.034 | 1.0278 | 0.4 |
| 88 | 33.14 | 5.1 | 1.180 | 1.0020 | 0.5 |
| 89 | 33.74 | 4.8 | 1.513 | 0.9297 | 1.2 |
| 90 | 34.57 | 4.4 | 1.582 | 0.9536 | 0.7 |

The heat capacity comes to 2.45 MJ/(m³ K), and the last column to 0.296 W/(m K). The mean mode moves at 0.47 km/s and has a width of 0.30 THz, against a mean spacing between branches of 35.20/90 = 0.39 THz. Weighted by the particle conductivity, the median speed is 1.09 km/s, the median lifetime 2.0 ps and the median mean free path 1.6 nm.

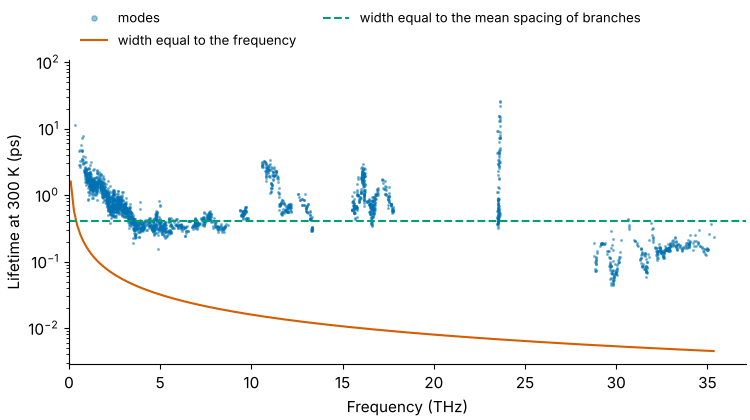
The lifetimes at 300 K of 2,500 modes of S1, picked at random from the mesh's distinct wave vectors. Modes below the dashed line overlap their neighbours, as do some above it where branches crowd. Below the solid line a mode would hardly oscillate, and none of those drawn lies there.

#### The conductivity

Conductivities are in W/(m K). x, y and z are the Cartesian axes in which the conventional cell's unit vectors are a = (1.000, 0.000, 0.000), b = (0.000, 1.000, 0.000), c = (−0.007, 0.000, 1.000).

| T (K) | xx | yy | zz | yz | xz | xy | Mean as particles | Mean between branches | Mean in total | Width ÷ frequency, capped at 100%, mean by heat capacity |
| --- | --- | --- | --- | --- | --- | --- | --- | --- | --- | --- |
| 50 | 1.674 | 1.870 | 1.800 | 0.000 | −0.348 | 0.000 | 1.662 | 0.119 | 1.781 | 1.2% |
| 100 | 0.926 | 1.188 | 0.925 | 0.000 | −0.165 | 0.000 | 0.795 | 0.217 | 1.013 | 2.7% |
| 150 | 0.737 | 0.999 | 0.710 | 0.000 | −0.115 | 0.000 | 0.548 | 0.268 | 0.815 | 3.9% |
| 200 | 0.652 | 0.898 | 0.620 | 0.000 | −0.090 | 0.000 | 0.423 | 0.301 | 0.724 | 4.9% |
| 300 | 0.582 | 0.794 | 0.556 | 0.000 | −0.065 | 0.000 | 0.296 | 0.348 | 0.644 | 6.8% |
| 400 | 0.560 | 0.744 | 0.542 | 0.000 | −0.053 | 0.000 | 0.231 | 0.385 | 0.616 | 8.5% |
| 500 | 0.554 | 0.717 | 0.543 | 0.000 | −0.045 | 0.000 | 0.191 | 0.414 | 0.605 | 10.2% |
| 600 | 0.553 | 0.700 | 0.549 | 0.000 | −0.040 | 0.000 | 0.164 | 0.437 | 0.601 | 12.0% |
| 750 | 0.556 | 0.686 | 0.560 | 0.000 | −0.035 | 0.000 | 0.135 | 0.465 | 0.601 | 14.6% |
| 900 | 0.562 | 0.679 | 0.571 | 0.000 | −0.033 | 0.000 | 0.115 | 0.489 | 0.604 | 17.3% |

At 300 K the principal values are 0.502, 0.636 and 0.794, and the terms between branches give 54% of the mean. From 300 to 600 K the mean goes as T to the power −0.10, where particles with a classical heat capacity would give −1. The value at 50 K hangs on few modes, and is the least sure.

With the heat capacity C, the mean conductivity gives the diffusivity κ/C, which sets how fast a change of temperature spreads, and the effusivity √(κC), which sets how much heat a surface takes up.

| T (K) | κ (W/(m K)) | C (MJ/(m³ K)) | Diffusivity (mm²/s) | Effusivity (W √s/(m² K)) |
| --- | --- | --- | --- | --- |
| 100 | 1.01 | 1.51 | 0.669 | 1240 |
| 300 | 0.644 | 2.45 | 0.263 | 1260 |
| 600 | 0.601 | 2.92 | 0.205 | 1330 |

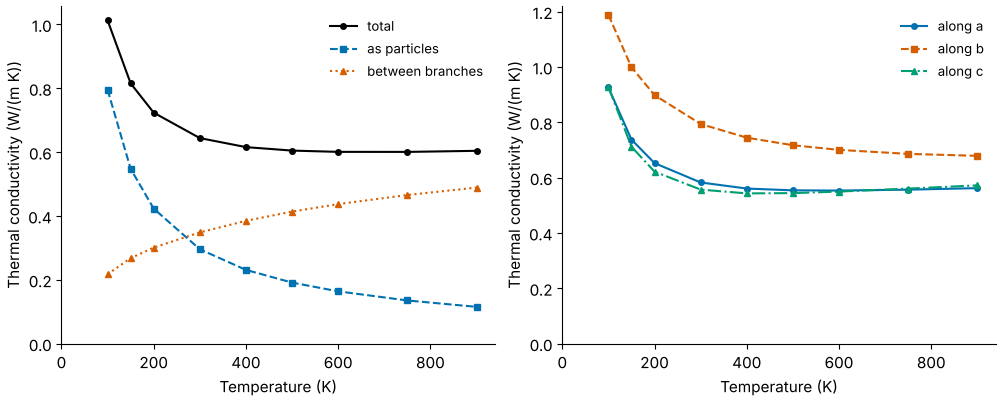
The lattice's thermal conductivity of S1, from the first run (on a mesh, with Lorentzian lines), as the mean over directions with its two parts (left), and in total along the conventional cell's axes (right).

#### Which phonons carry it

| Frequency (THz) | Particle conductivity at 300 K (mW/(m K)) |
| --- | --- |
| 0.00 to 1.77 | 179.2 |
| 1.77 to 3.53 | 47.1 |
| 3.53 to 5.30 | 14.7 |
| 5.30 to 7.07 | 12.3 |
| 7.07 to 8.84 | 9.0 |
| 8.84 to 10.60 | 3.0 |
| 10.60 to 12.37 | 14.7 |
| 12.37 to 14.14 | 3.5 |
| 14.14 to 15.91 | 0.6 |
| 15.91 to 17.67 | 5.2 |
| 17.67 to 19.44 | 0.1 |
| 19.44 to 21.21 | 0.0 |
| 21.21 to 22.98 | 0.0 |
| 22.98 to 24.74 | 0.6 |
| 24.74 to 26.51 | 0.0 |
| 26.51 to 28.28 | 0.0 |
| 28.28 to 30.04 | 0.9 |
| 30.04 to 31.81 | 0.9 |
| 31.81 to 33.58 | 1.7 |
| 33.58 to 35.35 | 1.9 |

| Mean free path up to (nm) | Share of the particle conductivity |
| --- | --- |
| 0.12 | 0.8% |
| 0.24 | 6.3% |
| 0.48 | 22.7% |
| 0.96 | 39.1% |
| 1.9 | 53.1% |
| 3.9 | 62.0% |
| 7.7 | 71.2% |
| 15 | 82.7% |

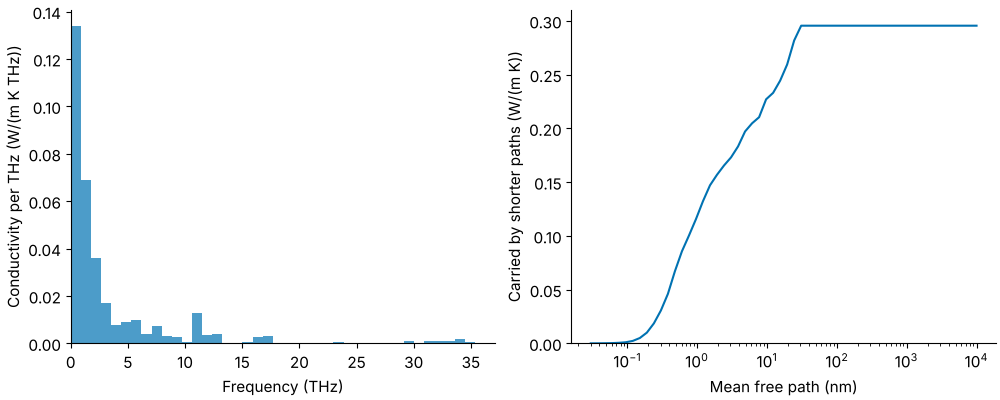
Which phonons of S1 carry the particle part of the conductivity at 300 K, by frequency (left) and accumulated over mean free path (right). Half of it comes from under 1.3 THz, and half from paths shorter than 1.6 nm.

Walls a distance L apart add a rate of about v/L to each mode. This is the mean conductivity with them, taking the terms between branches as unchanged, beside that of an isotopically pure crystal.

| T (K) | Large crystal | L = 10 nm | L = 30 nm | L = 100 nm | L = 1,000 nm | No isotopes |
| --- | --- | --- | --- | --- | --- | --- |
| 100 | 1.01 | 0.621 | 0.760 | 0.888 | 0.995 | 1.01 |
| 300 | 0.644 | 0.567 | 0.604 | 0.629 | 0.642 | 0.656 |
| 600 | 0.601 | 0.575 | 0.589 | 0.597 | 0.600 | 0.617 |

#### Convergence

At 300 K, as means over directions in W/(m K):

| Run | Wave vectors | Range of the constants (Å) | As particles | Between branches | Total |
| --- | --- | --- | --- | --- | --- |
| Main | 216 | 5.00 | 0.296 | 0.348 | 0.644 |
| Coarser mesh | 84 | 5.00 | 0.258 | 0.354 | 0.611 |
| Coarser mesh and shorter range | 84 | 4.10 | 0.222 | 0.359 | 0.581 |

The runs' differences give an error bar on the mean at 300 K. Where the finer mesh gives more, what a mesh misses is taken to go as its spacing.

| Source | Arithmetic | Change (W/(m K)) |
| --- | --- | --- |
| Mesh, carried on to an endless one | (0.644 − 0.611)/(∛(216/84) − 1) | 0.089 |
| Range of the constants | 0.581 − 0.611 | −0.030 |

The root of the sum of their squares is 0.094 W/(m K).

A finite mesh misses the longest sound waves, and relaxation times treat collisions that keep the crystal momentum as if they resisted the flow. Both tend to make the value too low, and leaving out four-phonon scattering and defects makes it too high.

### The polymorph's values

At 300 K the mean is 0.64 ± 0.09 W/(m K). That bar is the mean's alone, and covers the mesh and the range of the third-order constants, but those constants weren't tested against DFT for S1. It doesn't cover the harmonic supercell's size, four-phonon scattering, the shift of frequencies with temperature or defects, which may matter more.

At 300 K S1 conducts 0.582, 0.794 and 0.557 W/(m K) along its conventional axes a, b and c. Half of its particle part comes from mean free paths under 1.6 nm, and grains of 30 nm would bring the mean down to 0.604 W/(m K).

A screw axis or glide plane pairs bands on the zone's faces. Where the mesh has points there, their heat can be counted as coherence, so that share may be too high and the particle part too low. The total is hardly affected, but the figures for grains and free paths rest on the particle part. The formula for the coherence counts beating within one layer, chain or molecular unit as flow, even where no force joins that unit to the next. So it can overstate the conductivity across weak bonds, and with it the mean, which the bar doesn't cover. With the force constants interpolated between the supercell's own wave vectors, S1 has imaginary modes down to 0.16i THz, which are left out of any sum that meets them. At q = (−1/24, 1/12, 1/12) in the conventional cell's reciprocal axes, interpolation gives 0.16i THz, and a supercell that holds that wave vector gives 0.19 THz. So that mode is an artefact of the interpolation. In S1 50% of the rms force at 600 K isn't harmonic, so its values at that temperature and above are rough. For F in S1 44% of the rms force isn't harmonic at 300 K, so that element's motion is rough from there. No separate long-range electric term is added to the phonons, so the splitting of longitudinal from transverse optical modes is missing at Γ and rough near it. The values are for a perfect crystal, and assume that the phase survives at each temperature.

The terms between branches here have Lorentzian lines, which overstate the pairs of modes that lie far apart in frequency. A rough test took the modes as damped oscillators instead, with 16 wave vectors, a small supercell and the widths found before. At 300 K it lowers the mean conductivity of S1 by 7%, or 9% in the worst direction. So the values with Lorentzians are probably too high by about that much, which their bars don't cover.

Further known sources of error: the Lorentzian lines, which overstate the terms between branches.

## Powder patterns and thermal motion of polymorph S1

DFT here is VASP in r²SCAN+rVV10.

The phonons here are calculated in the learned interatomic potential that was used for the structure search.

A powder pattern is how a laboratory would recognise the phase. The lines' places follow from the cell by Bragg's law, λ = 2d sin θ, and their strengths from the structure factor F = Σ f·exp(−2π² g·U·g)·exp(2πi g·r), summed over the atoms. Here g is the reciprocal vector of length 1/d, r an atom's place, U its tensor of mean square displacements, and f its scattering strength. For X-rays f starts at the atomic number and falls with sin θ/λ, and for neutrons it's a fixed length, which doesn't grow with the atomic number. Both come from standard tables for neutral, natural atoms. The wavelength is set to λ = 1.5406 Å (copper Kα₁) throughout.

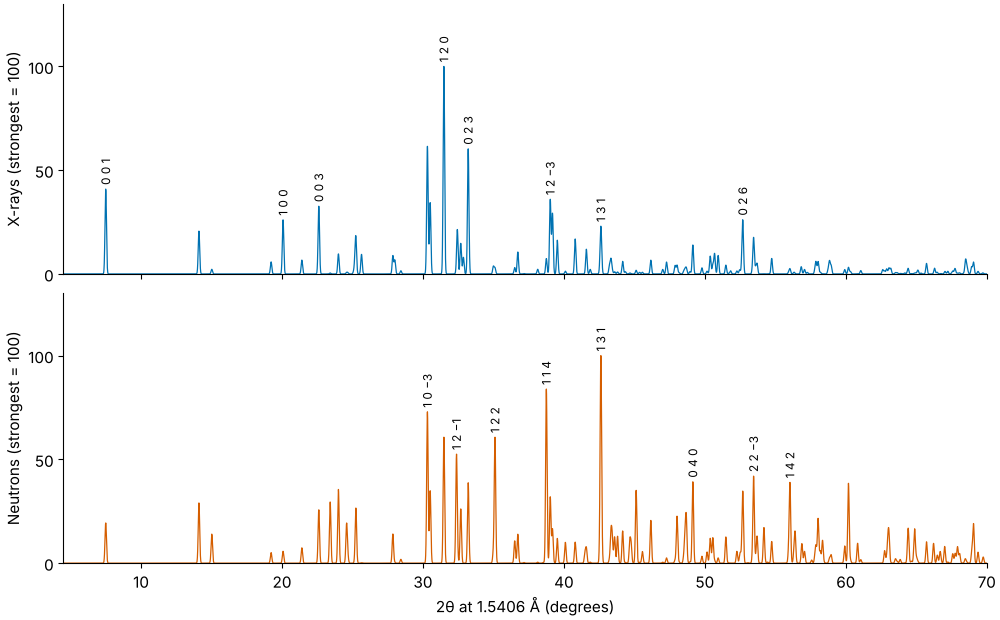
The calculated powder pattern of S1, for X-rays (top) and neutrons (bottom). Lines are given a full width of 0.12°, and some strong peaks are labelled, in the conventional cell of S1, by the reflection that adds the most at their top.

### Polymorph S1

DFT's static cell, in P2_1/m, has a = 4.355, b = 7.324 and c = 11.746 Å, with α = 90.0°, β = 91.2° and γ = 90.0°. The thermal strain comes from the learned potential's phonons in twelve strained cells. To first order it is the elastic compliance times Σ E·γ/V, where E is a mode's energy with its zero-point part, γ its Grüneisen tensor and V the volume. At 300 K that gives 1.50%, 1.17% and 0.37% along a, b and c. The cell then has a = 4.420, b = 7.409 and c = 11.789 Å, with α = 90.0°, β = 90.4° and γ = 90.0°, which is 3.1% larger in volume. The fractional coordinates are left as DFT's.

#### Thermal motion

An atom of mass m has U = Σ E·e·e*/(m·ω²), averaged over the mesh's wave vectors and summed over the branches, where E is a mode's energy with its zero-point part and e the atom's part of its eigenvector. These come from the learned potential's harmonic phonons, on a mesh of 14×8×6. A finite mesh misses a little of the longest waves' motion. At 300 K the distinct sites have the following, in Å², with B = 8π²U for the mean.

| Element and Wyckoff letter | x | y | z | Least U | Middle | Greatest | Mean U | B |
| --- | --- | --- | --- | --- | --- | --- | --- | --- |
| B e | 0.6317 | 0.2500 | 0.3428 | 0.0148 | 0.0152 | 0.0169 | 0.0156 | 1.23 |
| B e | 0.5591 | 0.2500 | 0.0077 | 0.0166 | 0.0182 | 0.0185 | 0.0178 | 1.40 |
| O e | 0.2273 | 0.7500 | 0.5475 | 0.0143 | 0.0177 | 0.0210 | 0.0176 | 1.39 |
| F e | 0.1491 | 0.7500 | 0.7457 | 0.0159 | 0.0311 | 0.0340 | 0.0270 | 2.13 |
| F e | 0.4248 | 0.2500 | 0.8969 | 0.0174 | 0.0373 | 0.0483 | 0.0343 | 2.71 |
| F f | 0.5544 | 0.9086 | 0.6748 | 0.0153 | 0.0246 | 0.0421 | 0.0274 | 2.16 |
| F f | 0.7481 | 0.4046 | 0.0186 | 0.0167 | 0.0265 | 0.0351 | 0.0261 | 2.06 |
| F e | 0.0061 | 0.2500 | 0.6864 | 0.0176 | 0.0240 | 0.0275 | 0.0230 | 1.82 |
| F e | 0.6627 | 0.7500 | 0.9092 | 0.0169 | 0.0254 | 0.0357 | 0.0260 | 2.05 |
| Ag f | 0.0654 | 0.9679 | 0.1757 | 0.0190 | 0.0255 | 0.0393 | 0.0279 | 2.21 |
| Ag c | 0.0000 | 0.0000 | 0.5000 | 0.0151 | 0.0204 | 0.0258 | 0.0204 | 1.61 |
| Ag e | 0.4536 | 0.2500 | 0.5978 | 0.0193 | 0.0250 | 0.0307 | 0.0250 | 1.97 |

| T (K) | Mean U of B | Mean U of O | Mean U of F | Mean U of Ag |
| --- | --- | --- | --- | --- |
| 0 | 0.0034 | 0.0035 | 0.0051 | 0.0026 |
| 100 | 0.0069 | 0.0072 | 0.0105 | 0.0088 |
| 200 | 0.0117 | 0.0123 | 0.0186 | 0.0170 |
| 300 | 0.0167 | 0.0176 | 0.0272 | 0.0253 |
| 400 | 0.0218 | 0.0231 | 0.0358 | 0.0337 |
| 600 | 0.0320 | 0.0342 | 0.0533 | 0.0505 |
| 900 | 0.0476 | 0.0510 | 0.0797 | 0.0756 |

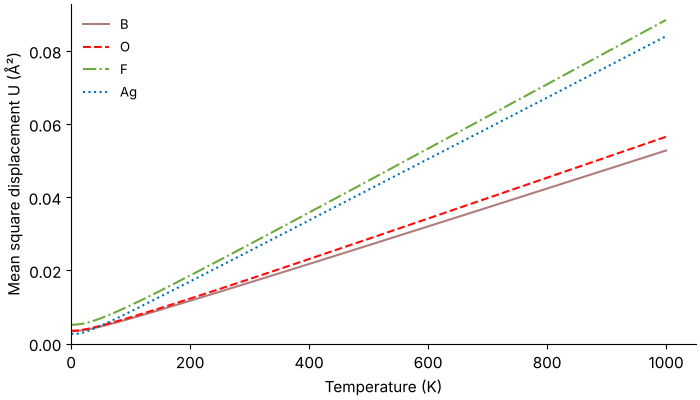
The harmonic mean square displacement along one direction in S1, averaged over directions and over each element's atoms. What remains at 0 K is zero-point motion.

#### The strongest X-ray line, worked through

For 1 2 0, d = 2.8393 Å, so 2θ = 31.48° and sin θ/λ = 0.1761 per Å. Each element's sum is over its atoms in the calculated cell of 30, and holds their phases and thermal factors.

| Element | f (electrons) | Sum, real part | Imaginary part |
| --- | --- | --- | --- |
| B | 2.97 | 3.087 | 0.000 |
| O | 6.03 | −0.272 | 0.000 |
| F | 7.12 | −1.918 | 0.000 |
| Ag | 39.60 | 6.849 | 0.000 |

Adding f times each sum gives |F| = 265.1 electrons. The line's strength is |F|² times the number of equivalent reflections, 4, times the Lorentz and polarisation factor (1 + cos²2θ)/(sin²θ·cos θ) = 24.4. Neutrons have the same form without the factor 1 + cos²2θ.

#### Lines

From 2θ = 3.1° to 70°, 156 distinct reflections reach 1% of the strongest for X-rays or for neutrons. These are the 150 strongest. Reflections that overlap are listed apart.

| h k l | d (Å) | 2θ (°) | Equivalents | X-ray F (electrons) | X-ray strength (strongest = 100) | Neutron F (fm) | Neutron strength (strongest = 100) |
| --- | --- | --- | --- | --- | --- | --- | --- |
| 0 0 1 | 11.7886 | 7.49 | 2 | 54.9 | 40.9 | 8.7 | 22.5 |
| 0 1 1 | 6.2733 | 14.11 | 4 | 52.2 | 20.6 | 14.1 | 33.6 |
| 0 0 2 | 5.8943 | 15.02 | 2 | 25.9 | 2.2 | 14.8 | 16.2 |
| 0 1 2 | 4.6128 | 19.23 | 4 | 38.0 | 5.8 | 8.0 | 5.9 |
| 1 0 0 | 4.4200 | 20.07 | 2 | 119.1 | 26.1 | 12.6 | 6.6 |
| 1 0 −1 | 4.1472 | 21.41 | 2 | 64.5 | 6.7 | 15.2 | 8.6 |
| 0 0 3 | 3.9295 | 22.61 | 2 | 150.8 | 32.6 | 29.9 | 29.8 |
| 1 1 0 | 3.7959 | 23.42 | 4 | 13.0 | 0.5 | 23.4 | 34.2 |
| 0 2 0 | 3.7047 | 24.00 | 2 | 87.3 | 9.7 | 37.2 | 41.2 |
| 1 1 −1 | 3.6189 | 24.58 | 4 | 15.8 | 0.6 | 19.2 | 21.0 |
| 1 1 1 | 3.6075 | 24.66 | 4 | 15.6 | 0.6 | 8.8 | 4.4 |
| 0 2 1 | 3.5343 | 25.18 | 4 | 47.4 | 5.1 | 4.1 | 0.9 |
| 1 0 2 | 3.5255 | 25.24 | 2 | 117.8 | 15.8 | 33.5 | 30.3 |
| 0 1 3 | 3.4715 | 25.64 | 4 | 65.4 | 9.4 | 2.1 | 0.2 |
| 1 1 −2 | 3.1993 | 27.86 | 4 | 68.8 | 8.7 | 19.1 | 16.3 |
| 1 1 2 | 3.1835 | 28.01 | 4 | 60.0 | 6.6 | 2.9 | 0.4 |
| 0 2 2 | 3.1366 | 28.43 | 4 | 29.5 | 1.5 | 7.0 | 2.1 |
| 0 0 4 | 2.9471 | 30.30 | 2 | 12.9 | 0.1 | 9.4 | 1.7 |
| 1 0 −3 | 2.9460 | 30.32 | 2 | 281.8 | 61.3 | 65.9 | 82.8 |
| 1 0 3 | 2.9276 | 30.51 | 2 | 212.3 | 34.3 | 46.3 | 40.4 |
| 1 2 0 | 2.8393 | 31.48 | 4 | 265.1 | 100.0 | 44.5 | 70.4 |
| 1 2 −1 | 2.7629 | 32.38 | 4 | 28.6 | 1.1 | 41.7 | 58.6 |
| 1 2 1 | 2.7578 | 32.44 | 4 | 125.1 | 20.9 | 11.6 | 4.5 |
| 0 1 4 | 2.7385 | 32.67 | 4 | 80.1 | 8.4 | 19.0 | 12.0 |
| 1 1 −3 | 2.7375 | 32.69 | 4 | 69.8 | 6.4 | 23.6 | 18.4 |
| 1 1 3 | 2.7228 | 32.87 | 4 | 78.5 | 8.0 | 0.1 | 0.0 |
| 0 2 3 | 2.6956 | 33.21 | 4 | 218.0 | 60.3 | 37.3 | 44.9 |
| 1 2 −2 | 2.5620 | 34.99 | 4 | 56.4 | 3.6 | 14.2 | 5.9 |
| 1 2 2 | 2.5539 | 35.11 | 4 | 50.5 | 2.9 | 49.1 | 69.9 |
| 1 0 −4 | 2.4592 | 36.51 | 2 | 77.2 | 3.1 | 30.4 | 12.5 |
| 1 0 4 | 2.4449 | 36.73 | 2 | 144.1 | 10.6 | 34.8 | 16.2 |
| 0 0 5 | 2.3577 | 38.14 | 2 | 69.3 | 2.2 | 6.5 | 0.5 |
| 1 1 4 | 2.3218 | 38.75 | 4 | 90.6 | 7.4 | 63.3 | 97.3 |
| 0 2 4 | 2.3064 | 39.02 | 4 | 90.7 | 7.3 | 16.1 | 6.2 |
| 1 2 −3 | 2.3058 | 39.03 | 4 | 179.0 | 28.5 | 35.9 | 30.8 |
| 1 2 3 | 2.2970 | 39.19 | 4 | 181.3 | 29.0 | 28.2 | 18.9 |
| 0 3 2 | 2.2779 | 39.53 | 4 | 137.0 | 16.2 | 24.3 | 13.8 |
| 0 1 5 | 2.2467 | 40.10 | 4 | 39.6 | 1.3 | 22.6 | 11.6 |
| 2 0 0 | 2.2100 | 40.80 | 2 | 204.5 | 16.9 | 32.6 | 11.7 |
| 2 0 −1 | 2.1746 | 41.49 | 2 | 13.7 | 0.1 | 22.8 | 5.6 |
| 2 0 1 | 2.1697 | 41.59 | 2 | 175.5 | 11.9 | 27.6 | 8.2 |
| 1 3 0 | 2.1561 | 41.87 | 4 | 53.5 | 2.2 | 5.1 | 0.6 |
| 1 3 −1 | 2.1220 | 42.57 | 4 | 66.5 | 3.2 | 18.3 | 6.9 |
| 1 3 1 | 2.1197 | 42.62 | 4 | 153.6 | 17.3 | 69.9 | 100.0 |
| 2 1 0 | 2.1178 | 42.66 | 4 | 83.1 | 5.0 | 27.8 | 15.8 |
| 0 3 3 | 2.0911 | 43.23 | 4 | 73.3 | 3.8 | 9.4 | 1.8 |
| 2 1 −1 | 2.0866 | 43.33 | 4 | 74.3 | 3.9 | 20.2 | 8.1 |
| 1 0 −5 | 2.0857 | 43.35 | 2 | 92.5 | 3.0 | 29.4 | 8.6 |
| 2 1 1 | 2.0822 | 43.42 | 4 | 48.8 | 1.7 | 25.8 | 13.2 |
| 1 0 5 | 2.0748 | 43.59 | 2 | 38.6 | 0.5 | 34.2 | 11.5 |
| 2 0 −2 | 2.0736 | 43.61 | 2 | 40.3 | 0.6 | 18.9 | 3.5 |
| 2 0 2 | 2.0650 | 43.80 | 2 | 52.4 | 0.9 | 39.2 | 15.0 |
| 1 2 −4 | 2.0489 | 44.17 | 4 | 94.7 | 6.1 | 30.6 | 18.0 |
| 1 3 −2 | 2.0269 | 44.67 | 4 | 26.4 | 0.5 | 25.3 | 12.1 |
| 1 3 2 | 2.0228 | 44.77 | 4 | 11.4 | 0.1 | 23.1 | 10.0 |
| 1 1 −5 | 2.0077 | 45.12 | 4 | 52.4 | 1.8 | 46.9 | 40.7 |
| 2 1 2 | 1.9892 | 45.57 | 4 | 33.9 | 0.7 | 8.9 | 1.4 |
| 0 2 5 | 1.9891 | 45.57 | 4 | 12.3 | 0.1 | 16.6 | 5.0 |
| 0 0 6 | 1.9648 | 46.17 | 2 | 147.4 | 6.6 | 51.8 | 23.9 |
| 2 0 −3 | 1.9315 | 47.01 | 2 | 86.1 | 2.2 | 7.8 | 0.5 |
| 2 0 3 | 1.9211 | 47.28 | 2 | 140.9 | 5.7 | 18.5 | 2.9 |
| 2 2 0 | 1.8979 | 47.89 | 4 | 79.9 | 3.6 | 9.8 | 1.6 |
| 0 3 4 | 1.8930 | 48.02 | 4 | 65.9 | 2.4 | 39.5 | 26.0 |
| 1 3 −3 | 1.8927 | 48.03 | 4 | 56.3 | 1.8 | 3.3 | 0.2 |
| 2 2 −1 | 1.8754 | 48.50 | 4 | 47.7 | 1.2 | 13.9 | 3.2 |
| 2 2 1 | 1.8722 | 48.59 | 4 | 59.8 | 1.9 | 29.6 | 14.3 |
| 2 1 −3 | 1.8690 | 48.68 | 4 | 72.0 | 2.8 | 38.7 | 24.4 |
| 0 4 0 | 1.8524 | 49.15 | 2 | 229.3 | 13.9 | 75.3 | 45.4 |
| 0 4 1 | 1.8299 | 49.79 | 4 | 75.9 | 3.0 | 15.7 | 3.9 |
| 1 2 −5 | 1.8175 | 50.15 | 4 | 51.1 | 1.3 | 20.1 | 6.2 |
| 1 2 5 | 1.8103 | 50.37 | 4 | 92.9 | 4.3 | 21.9 | 7.4 |
| 2 2 −2 | 1.8095 | 50.39 | 4 | 94.9 | 4.5 | 21.2 | 6.9 |
| 2 2 2 | 1.8037 | 50.56 | 4 | 93.3 | 4.3 | 30.5 | 14.2 |
| 1 0 −6 | 1.7996 | 50.69 | 2 | 198.4 | 9.7 | 13.4 | 1.4 |
| 1 0 6 | 1.7912 | 50.94 | 2 | 191.0 | 8.9 | 19.7 | 2.9 |
| 2 0 −4 | 1.7735 | 51.49 | 2 | 133.7 | 4.3 | 44.4 | 14.6 |
| 2 0 4 | 1.7628 | 51.82 | 2 | 80.4 | 1.5 | 1.8 | 0.0 |
| 1 1 −6 | 1.7488 | 52.27 | 4 | 55.8 | 1.4 | 21.4 | 6.6 |
| 1 3 −4 | 1.7427 | 52.47 | 4 | 65.9 | 2.0 | 12.1 | 2.1 |
| 1 1 6 | 1.7410 | 52.52 | 4 | 8.7 | 0.0 | 17.5 | 4.4 |
| 1 3 4 | 1.7376 | 52.63 | 4 | 105.1 | 5.0 | 18.3 | 4.8 |
| 0 2 6 | 1.7358 | 52.69 | 4 | 227.1 | 23.3 | 51.4 | 37.7 |
| 2 1 4 | 1.7149 | 53.38 | 4 | 69.4 | 2.1 | 13.7 | 2.6 |
| 2 2 −3 | 1.7127 | 53.46 | 4 | 196.1 | 16.8 | 58.5 | 47.6 |
| 1 4 0 | 1.7084 | 53.60 | 4 | 83.1 | 3.0 | 13.6 | 2.6 |
| 2 2 3 | 1.7054 | 53.70 | 4 | 101.3 | 4.4 | 29.2 | 11.8 |
| 0 3 5 | 1.7054 | 53.70 | 4 | 25.8 | 0.3 | 14.6 | 3.0 |
| 1 4 −1 | 1.6913 | 54.19 | 4 | 2.1 | 0.0 | 37.3 | 19.0 |
| 0 4 3 | 1.6755 | 54.74 | 4 | 134.1 | 7.5 | 30.0 | 12.1 |
| 0 1 7 | 1.6422 | 55.95 | 4 | 37.3 | 0.5 | 23.5 | 7.1 |
| 1 4 2 | 1.6398 | 56.04 | 4 | 77.1 | 2.3 | 58.0 | 43.5 |
| 2 3 −1 | 1.6321 | 56.32 | 4 | 46.3 | 0.8 | 22.0 | 6.2 |
| 2 3 1 | 1.6300 | 56.40 | 4 | 13.7 | 0.1 | 35.2 | 15.8 |
| 1 2 −6 | 1.6187 | 56.83 | 4 | 92.7 | 3.3 | 3.7 | 0.2 |
| 2 0 −5 | 1.6175 | 56.88 | 2 | 40.2 | 0.3 | 41.3 | 10.8 |
| 1 2 6 | 1.6126 | 57.07 | 4 | 75.7 | 2.2 | 22.9 | 6.6 |
| 2 2 −4 | 1.5996 | 57.57 | 4 | 17.1 | 0.1 | 11.8 | 1.7 |
| 1 3 −5 | 1.5935 | 57.81 | 4 | 75.3 | 2.1 | 18.4 | 4.2 |
| 2 2 4 | 1.5918 | 57.88 | 4 | 118.2 | 5.1 | 25.8 | 8.2 |
| 2 3 −2 | 1.5881 | 58.03 | 4 | 127.6 | 5.9 | 44.5 | 24.2 |
| 2 3 2 | 1.5842 | 58.19 | 4 | 48.9 | 0.9 | 23.5 | 6.7 |
| 2 1 −5 | 1.5803 | 58.35 | 4 | 14.2 | 0.1 | 32.4 | 12.7 |
| 1 0 7 | 1.5704 | 58.75 | 2 | 96.9 | 1.7 | 2.7 | 0.0 |
| 1 4 −3 | 1.5681 | 58.84 | 4 | 128.9 | 5.8 | 13.2 | 2.1 |
| 1 4 3 | 1.5653 | 58.96 | 4 | 105.6 | 3.9 | 19.5 | 4.6 |
| 1 1 −7 | 1.5425 | 59.92 | 4 | 79.0 | 2.1 | 28.7 | 9.6 |
| 1 1 7 | 1.5363 | 60.19 | 4 | 97.1 | 3.2 | 62.0 | 44.5 |
| 0 2 7 | 1.5331 | 60.32 | 4 | 59.7 | 1.2 | 12.1 | 1.7 |
| 2 3 −3 | 1.5215 | 60.83 | 4 | 17.9 | 0.1 | 31.2 | 11.1 |
| 2 3 3 | 1.5164 | 61.06 | 4 | 70.9 | 1.6 | 13.2 | 2.0 |
| 2 2 −5 | 1.4824 | 62.62 | 4 | 81.9 | 2.1 | 1.9 | 0.0 |
| 1 4 −4 | 1.4796 | 62.75 | 4 | 67.9 | 1.4 | 25.3 | 7.0 |
| 1 4 4 | 1.4765 | 62.90 | 4 | 88.8 | 2.4 | 16.7 | 3.0 |
| 2 2 5 | 1.4745 | 62.99 | 4 | 22.3 | 0.2 | 32.8 | 11.6 |
| 2 0 −6 | 1.4730 | 63.06 | 2 | 126.6 | 2.4 | 49.5 | 13.2 |
| 0 5 1 | 1.4703 | 63.19 | 4 | 94.0 | 2.7 | 4.2 | 0.2 |
| 3 0 −1 | 1.4631 | 63.54 | 2 | 50.2 | 0.4 | 16.3 | 1.4 |
| 0 4 5 | 1.4566 | 63.85 | 4 | 26.7 | 0.2 | 14.0 | 2.1 |
| 1 2 7 | 1.4459 | 64.38 | 4 | 51.6 | 0.8 | 20.1 | 4.2 |
| 0 1 8 | 1.4453 | 64.41 | 4 | 61.2 | 1.1 | 20.1 | 4.2 |
| 3 1 0 | 1.4450 | 64.43 | 4 | 41.1 | 0.5 | 24.0 | 6.0 |
| 2 1 −6 | 1.4447 | 64.44 | 4 | 46.2 | 0.6 | 25.2 | 6.7 |
| 0 5 2 | 1.4372 | 64.82 | 4 | 24.4 | 0.2 | 13.9 | 2.0 |
| 2 1 6 | 1.4360 | 64.88 | 4 | 11.0 | 0.0 | 40.7 | 17.2 |
| 2 3 4 | 1.4348 | 64.94 | 4 | 14.5 | 0.1 | 13.7 | 2.0 |
| 3 1 1 | 1.4332 | 65.02 | 4 | 31.5 | 0.3 | 15.5 | 2.5 |
| 3 0 −2 | 1.4315 | 65.11 | 2 | 113.2 | 1.8 | 12.3 | 0.8 |
| 2 4 0 | 1.4196 | 65.72 | 4 | 135.7 | 5.1 | 34.2 | 11.9 |
| 2 4 −1 | 1.4101 | 66.22 | 4 | 11.6 | 0.0 | 33.1 | 11.0 |
| 2 4 1 | 1.4088 | 66.29 | 4 | 100.7 | 2.7 | 0.7 | 0.0 |
| 1 5 0 | 1.4050 | 66.49 | 4 | 24.0 | 0.2 | 20.1 | 4.0 |
| 3 1 2 | 1.4015 | 66.68 | 4 | 12.0 | 0.0 | 23.2 | 5.4 |
| 1 0 −8 | 1.4006 | 66.73 | 2 | 37.0 | 0.2 | 18.1 | 1.6 |
| 1 5 −1 | 1.3955 | 67.01 | 4 | 29.7 | 0.2 | 29.8 | 8.8 |
| 0 3 7 | 1.3914 | 67.23 | 4 | 70.2 | 1.3 | 8.0 | 0.6 |
| 1 4 −5 | 1.3850 | 67.58 | 4 | 72.0 | 1.3 | 23.2 | 5.3 |
| 3 0 −3 | 1.3824 | 67.73 | 2 | 122.5 | 1.9 | 15.3 | 1.1 |
| 1 4 5 | 1.3818 | 67.76 | 4 | 36.8 | 0.3 | 19.8 | 3.8 |
| 2 4 2 | 1.3789 | 67.92 | 4 | 39.3 | 0.4 | 30.6 | 9.1 |
| 1 1 −8 | 1.3762 | 68.07 | 4 | 37.2 | 0.4 | 22.7 | 5.0 |
| 0 2 8 | 1.3692 | 68.47 | 4 | 36.1 | 0.3 | 12.1 | 1.4 |
| 3 2 0 | 1.3690 | 68.48 | 4 | 92.4 | 2.2 | 9.2 | 0.8 |
| 2 2 −6 | 1.3688 | 68.49 | 4 | 124.8 | 3.9 | 4.6 | 0.2 |
| 1 5 −2 | 1.3674 | 68.58 | 4 | 110.9 | 3.1 | 7.5 | 0.5 |
| 2 2 6 | 1.3614 | 68.92 | 4 | 113.0 | 3.2 | 14.3 | 2.0 |
| 3 2 −1 | 1.3608 | 68.95 | 4 | 31.2 | 0.2 | 23.0 | 5.0 |
| 3 2 1 | 1.3590 | 69.06 | 4 | 149.6 | 5.6 | 40.4 | 15.6 |
| 3 1 −3 | 1.3590 | 69.06 | 4 | 16.9 | 0.1 | 24.9 | 5.9 |
| 3 1 3 | 1.3535 | 69.38 | 4 | 67.1 | 1.1 | 25.1 | 5.9 |
| 2 3 5 | 1.3472 | 69.75 | 4 | 8.4 | 0.0 | 17.7 | 2.9 |

### Limits

As a test, six supercells were drawn from the harmonic phonons' own distribution of displacements, with zero-point motion. This is the rms force that the harmonic constants miss in them, as a share of the whole, at the first of 100, 300 and 600 K where it passes 40%. The test's supercell is smaller than the phonons', and has harmonic constants of its own. A large share need not shift an element's mean frequency much.

| T (K) | All atoms of S1 | B | O | F | Ag |
| --- | --- | --- | --- | --- | --- |
| 300 | 37% | 26% | 29% | 44% | 42% |
| 600 | 50% | 32% | 47% | 58% | 57% |

Texture, absorption, anomalous scattering and diffuse scattering are left out. Neutrons are strongly absorbed by natural B, and that absorption is left out. With the force constants interpolated between the supercell's own wave vectors, S1 has imaginary modes down to 0.16i THz, which are left out of any sum that meets them. At q = (−1/24, 1/12, 1/12) in the conventional cell's reciprocal axes, interpolation gives 0.16i THz, and a supercell that holds that wave vector gives 0.19 THz. So that mode is an artefact of the interpolation. In S1 50% of the rms force at 600 K isn't harmonic, so its values at that temperature and above are rough. For F in S1 44% of the rms force isn't harmonic at 300 K, so that element's motion is rough from there. No separate long-range electric term is added to the phonons, so the splitting of longitudinal from transverse optical modes is missing at Γ and rough near it.

## Optical properties of Ag4B2OF8 in polymorph S1

It is one ordered structure, in space group P21/m.

#### Set-up

The cell has 30 atoms, and these vectors in Å, which fix the axes x, y and z and all fractional coordinates: a₁ = (4.3549, 0.0000, -0.0322); a₂ = (0.0000, 7.3237, 0.0000); a₃ = (-0.1629, 0.0000, 11.7447). The ground state is that of r²SCAN+rVV10 in VASP, at 600 eV on a 4×3×2 mesh, with 288 valence electrons.

```
       N       E                     dE             d eps       ncg     rms          rms(c)
DAV:   1    -0.297157894393E+03   -0.29716E+03   -0.79302E+00  5808   0.173E+01    0.272E+00
DAV:   2    -0.297060061665E+03    0.97833E-01   -0.56084E-01  6168   0.679E+00    0.142E+00
DAV:   3    -0.297051578124E+03    0.84835E-02   -0.10837E-01  6232   0.174E+00    0.681E-01
DAV:   4    -0.297050018403E+03    0.15597E-02   -0.12211E-02  6408   0.925E-01    0.215E-01
DAV:   5    -0.297049228576E+03    0.78983E-03   -0.34652E-03  7144   0.430E-01    0.628E-02
DAV:   6    -0.297049207520E+03    0.21056E-04   -0.76061E-04  6016   0.195E-01    0.388E-02
DAV:   7    -0.297049079675E+03    0.12785E-03   -0.17104E-04  5736   0.154E-01    0.224E-02
DAV:   8    -0.297049078104E+03    0.15714E-05   -0.14272E-04  5824   0.834E-02    0.113E-02
DAV:   9    -0.297049078955E+03   -0.85108E-06   -0.46141E-05  4368   0.488E-02
   1 F= -.29704908E+03 E0= -.29704908E+03  d E =-.156588E-20
```

Its density was then held while many empty bands were found on other meshes. ε₂ is the sum of the squared dipoles of all the vertical transitions at each energy, integrated by tetrahedra, and ε₁ follows from it by the Kramers–Kronig relation. This treats electrons and holes as independent, so it has no excitons, no local fields and no transitions that need a phonon. These are the optical run's main settings.

```
ENCUT = 600
NBANDS = 261
ISMEAR = -5
SIGMA = 0.03
METAGGA = R2SCAN
LUSE_VDW = True
BPARAM = 11.95
CPARAM = 0.0093
ICHARG = 11
LOPTICS = True
OMEGAMAX = 120
NEDOS = 12001
CSHIFT = 1e-06
```

#### Convergence

On the 5×3×2 mesh VASP's real part begins with the static tensor:

```
  frequency dependent      REAL DIELECTRIC FUNCTION (independent particle, no local field effects) density-density
     E(ev)        X           Y           Z          XY          YZ          ZX
    0.000000    2.860201    2.972275    2.745952    0.000000    0.000000    0.025554
```

On the 7×4×3 mesh VASP's real part begins with the static tensor:

```
  frequency dependent      REAL DIELECTRIC FUNCTION (independent particle, no local field effects) density-density
     E(ev)        X           Y           Z          XY          YZ          ZX
    0.000000    2.874892    2.979166    2.763591    0.000000    0.000000    0.024797
```

| Mesh | Distinct points | Bands | Complete to (eV) | Least direct gap (eV) | ε₁(0) along x | Along y | Along z | Mean |
| --- | --- | --- | --- | --- | --- | --- | --- | --- |
| 5×3×2 | 12 | 264 | 26.85 | 1.522 | 2.860 | 2.972 | 2.746 | 2.860 |
| 7×4×3 | 33 | 272 | 27.82 | 1.522 | 2.875 | 2.979 | 2.764 | 2.873 |

A run is complete up to its top band's lowest level, measured from the valence top. VASP rounds the number of bands up to suit its processors, so two meshes can have unlike numbers. The finer mesh is the one used from here on. As a check, the static limit was also summed directly from the dipoles at the mesh's points, as ε = 1 + (8π e²/V) Σ w r²/ΔE, where r² is the squared dipole as a mean over x, y and z, with e² = 14.400 eV Å, V = 374.55 Å³ and w each point's weight with its spins. That gives 2.876, against 2.873 from VASP. Up to 24 eV, where both runs are complete, this sum is 2.719 on the coarser mesh and 2.719 on the finer. The table shows how this sum and the oscillator strengths build up with the transitions' energy.

| Up to (eV) | ε₁(0) so far | Electrons' worth of strength |
| --- | --- | --- |
| 2 | 1.002 | 0.00 |
| 3 | 1.052 | 0.10 |
| 4 | 1.169 | 0.50 |
| 5 | 1.308 | 1.27 |
| 6 | 1.448 | 2.42 |
| 7 | 1.584 | 3.97 |
| 8 | 1.732 | 6.24 |
| 9 | 1.862 | 8.80 |
| 10 | 1.974 | 11.54 |
| 12 | 2.141 | 16.97 |
| 14 | 2.261 | 22.46 |
| 16 | 2.368 | 28.98 |
| 18 | 2.470 | 37.00 |
| 20 | 2.571 | 46.88 |
| 22 | 2.654 | 56.80 |
| 24 | 2.719 | 66.06 |
| 26 | 2.769 | 74.54 |
| 28 | 2.813 | 83.23 |
| 30 | 2.846 | 90.73 |
| all | 2.876 | 104.04 |

A complete set of bands would give about the cell's 288 electrons, so 184 are missing, all in transitions above 27.82 eV. One electron's strength at the energy ΔE adds (4π e² ħ²/mV)/ΔE² = 3.68 eV²/ΔE² to the static permittivity. So the permittivity here is too low, by at most 184 × 3.68/27.82² = 0.88, and by less as far as those transitions lie higher.

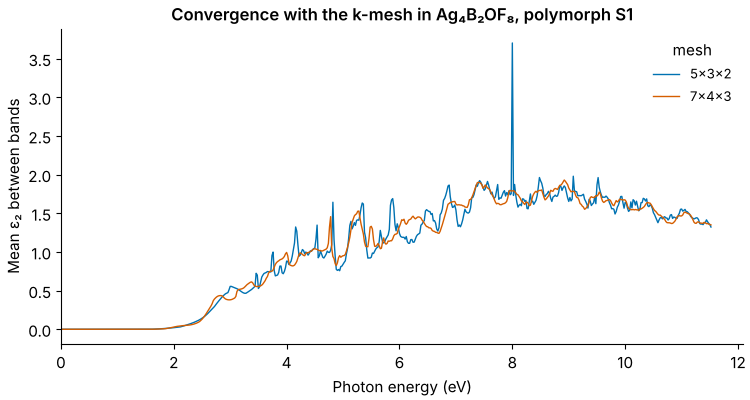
The mean ε₂ of transitions between bands on each k-mesh, as calculated, with no shift and no further smoothing.

#### The gap

The band edges were sought on the finer mesh and in a further run at the held density, at Γ and at the band edges' own points. These are VASP's levels in eV round the gap, where the edges and the least direct gap lie.

```
 k-point     2 :      -0.5000    0.0000    0.5000
  band No.  band energies     occupation
    143       1.7843      2.00000
    144       2.3613      2.00000
    145       5.6960      0.00000
    146       5.9503      0.00000
 k-point     1 :       0.0000    0.0000    0.0000
  band No.  band energies     occupation
    143       2.1295      2.00000
    144       2.3425      2.00000
    145       3.8650      0.00000
    146       4.8674      0.00000
```

So r²SCAN+rVV10 has the valence top at (-0.5, 0, 0.5) and the conduction bottom at Γ, and its gap is 3.8650 − 2.3613 = 1.504 eV. The least direct gap is 1.522 eV, at Γ.

A semilocal functional tends to make gaps too narrow, so the levels were calculated again in the hybrid HSE06. A gap needs fewer k-points than a spectrum does. It was run at 500 eV on a 4×3×2 mesh, with the band edges' own points added at no weight where the mesh lacks them. r²SCAN was run first with the same settings and no rVV10, to give the starting orbitals and a gap to compare with.

```
 k-point     3 :       0.5000    0.0000    0.0000
  band No.  band energies     occupation
    143       1.8085      2.00000
    144       2.3849      2.00000
    145       5.7673      0.00000
    146       5.9714      0.00000
 k-point     1 :       0.0000    0.0000    0.0000
  band No.  band energies     occupation
    143       2.1514      2.00000
    144       2.3620      2.00000
    145       3.9252      0.00000
    146       4.9344      0.00000
```

Its gap is 3.9252 − 2.3849 = 1.540 eV, and its least direct gap among these few points 1.563 eV. The hybrid then took these settings and cycles.

```
ENCUT = 500
NBANDS = 152
GGA = PE
LHFCALC = True
HFSCREEN = 0.20787
PRECFOCK = Fast
```

```
       N       E                     dE             d eps       ncg     rms          rms(c)
DAV:   1    -0.146811182049E+03   -0.14681E+03   -0.24533E+00  4944   0.995E+00    0.110E+00
DAV:   2    -0.146841573836E+03   -0.30392E-01   -0.24405E-01  5816   0.358E+00    0.884E-01
DAV:   3    -0.146832198309E+03    0.93755E-02   -0.27580E-02  5176   0.117E+00    0.572E-01
DAV:   4    -0.146828498502E+03    0.36998E-02   -0.77296E-03  4228   0.624E-01    0.379E-01
DAV:   5    -0.146827280380E+03    0.12181E-02   -0.26041E-03  2624   0.286E-01    0.274E-01
DAV:   6    -0.146826823870E+03    0.45651E-03   -0.13420E-03  2292   0.188E-01    0.203E-01
DAV:   7    -0.146826647465E+03    0.17641E-03   -0.66824E-04  2016   0.196E-01
   1 F= -.14682665E+03 E0= -.14682665E+03  d E =-.156158E-15
```

These are its levels at every point that was run.

```
 k-point     1 :       0.0000    0.0000    0.0000
  band No.  band energies     occupation
    143       1.3542      2.00000
    144       1.5599      2.00000
    145       4.3268      0.00000
    146       5.3697      0.00000
 k-point     2 :       0.2500    0.0000    0.0000
  band No.  band energies     occupation
    143       1.1566      2.00000
    144       1.4532      2.00000
    145       4.9786      0.00000
    146       5.8909      0.00000
 k-point     3 :       0.5000    0.0000    0.0000
  band No.  band energies     occupation
    143       0.9425      2.00000
    144       1.6416      2.00000
    145       6.1505      0.00000
    146       6.4501      0.00000
 k-point     4 :       0.0000    0.3333    0.0000
  band No.  band energies     occupation
    143       1.3239      2.00000
    144       1.4624      2.00000
    145       4.8383      0.00000
    146       5.5329      0.00000
 k-point     5 :       0.2500    0.3333    0.0000
  band No.  band energies     occupation
    143       1.1992      2.00000
    144       1.3665      2.00000
    145       5.3894      0.00000
    146       6.0087      0.00000
 k-point     6 :       0.5000    0.3333    0.0000
  band No.  band energies     occupation
    143       1.0292      2.00000
    144       1.4153      2.00000
    145       6.5486      0.00000
    146       6.6430      0.00000
 k-point     7 :       0.0000    0.0000    0.5000
  band No.  band energies     occupation
    143       1.3564      2.00000
    144       1.5612      2.00000
    145       4.4986      0.00000
    146       4.9901      0.00000
 k-point     8 :       0.2500    0.0000    0.5000
  band No.  band energies     occupation
    143       1.1542      2.00000
    144       1.4543      2.00000
    145       5.0733      0.00000
    146       5.6393      0.00000
 k-point     9 :       0.5000    0.0000    0.5000
  band No.  band energies     occupation
    143       0.9383      2.00000
    144       1.6417      2.00000
    145       6.1368      0.00000
    146       6.4849      0.00000
 k-point    10 :       0.0000    0.3333    0.5000
  band No.  band energies     occupation
    143       1.3272      2.00000
    144       1.4656      2.00000
    145       4.9817      0.00000
    146       5.3448      0.00000
 k-point    11 :       0.2500    0.3333    0.5000
  band No.  band energies     occupation
    143       1.1984      2.00000
    144       1.3687      2.00000
    145       5.4693      0.00000
    146       5.8974      0.00000
 k-point    12 :       0.5000    0.3333    0.5000
  band No.  band energies     occupation
    143       1.0288      2.00000
    144       1.4146      2.00000
    145       6.5292      0.00000
    146       6.6744      0.00000
```

The valence top lies at (0.5, 0, 0.5) and the conduction bottom at Γ, so the gap is 4.3268 − 1.6417 = 2.685 eV. Among these points the least direct gap is 2.767 eV, at Γ. At the same settings the hybrid thus changes the gap by +1.145 eV. Those settings, with no rVV10, a lower cutoff and fewer points, take the gap from r²SCAN+rVV10's 1.504 to 1.540 eV, which no error bar here covers. Against the gap of the spectrum's own bands, HSE06's lies 2.6851 − 1.5037 = 1.1814 eV higher. Moving all their empty levels up by that puts their least direct gap at 1.522 + 1.181 = 2.70 eV.

For an error bar both were run again on a 3×2×1 mesh. First r²SCAN, then HSE06:

```
 k-point     5 :      -0.5000    0.0000    0.5000
  band No.  band energies     occupation
    143       1.8008      2.00000
    144       2.3831      2.00000
    145       5.7512      0.00000
    146       6.0033      0.00000
 k-point     1 :       0.0000    0.0000    0.0000
  band No.  band energies     occupation
    143       2.1501      2.00000
    144       2.3605      2.00000
    145       3.9245      0.00000
    146       4.9342      0.00000
```

```
 k-point     5 :      -0.5000    0.0000    0.5000
  band No.  band energies     occupation
    143       0.9373      2.00000
    144       1.6405      1.99837
    145       6.1360      0.00000
    146       6.4843      0.00000
 k-point     1 :       0.0000    0.0000    0.0000
  band No.  band energies     occupation
    143       1.3519      2.00000
    144       1.5579      2.00000
    145       4.3275      0.00000
    146       5.3701      0.00000
```

Here the gaps are 3.9245 − 2.3831 = 1.541 eV and 4.3275 − 1.6405 = 2.687 eV, so the hybrid's change is +1.146 eV. HSE06's gaps on the two meshes differ by |2.6851 − 2.6870| = 0.0019 eV.

Heavy atoms' orbitals make up part of the band edges, so r²SCAN was also run with spinors and spin–orbit coupling, self-consistently on a 3×2×1 mesh with the band edges' own points added. Without the coupling it gave edges that are already printed above. These are the edges with it, where each level holds one electron.

```
 k-point     5 :      -0.5000    0.0000    0.5000
  band No.  band energies     occupation
    285       1.8371      1.00000
    286       1.8371      1.00000
    287       2.4050      1.00000
    288       2.4050      1.00000
    289       5.7490      0.00000
    290       5.7490      0.00000
    291       6.0014      0.00000
    292       6.0014      0.00000
 k-point     1 :       0.0000    0.0000    0.0000
  band No.  band energies     occupation
    285       2.1476      1.00000
    286       2.1476      1.00000
    287       2.3946      1.00000
    288       2.3946      1.00000
    289       3.9272      0.00000
    290       3.9272      0.00000
    291       4.9331      0.00000
    292       4.9331      0.00000
```

The gap goes from 3.9245 − 2.3831 = 1.541 eV to 3.9272 − 2.4050 = 1.522 eV, a change of -0.019 eV. Added to HSE06's gap, that gives 2.67 eV. The spectrum below leaves the coupling out.

#### Which transitions are allowed

A transition's oscillator strength along an axis is f = ΔE |r|² / (ħ²/2m), with r the dipole between its two states, read from VASP's file WAVEDER. It is added up over degenerate levels, for one spin. ħ²/2m is 3.810 eV Å². Here and below, physical constants are CODATA's. V1 is the highest filled band and C1 the lowest empty one. Here a transition counts as allowed if f reaches 0.05 along some axis, as forbidden if it stays under 0.001, and as weak in between. These are the lowest at the points of the further run, among those from at most the 11 highest filled bands to at most the 7 lowest empty ones, with r²SCAN+rVV10's own energies.

At Γ:

| ΔE (eV) | From | To | r² along x, y, z (Å²) | f along x | f along y | f along z | Kind |
| --- | --- | --- | --- | --- | --- | --- | --- |
| 1.523 | V1 (Ag d 64% and O p 27%) | C1 (Ag d 38%, Ag s 26% and F s 10%) | 0.0000, 0.0000, 0.0000 | 0.0000 | 0.0000 | 0.0000 | forbidden |
| 1.736 | V2 (Ag d 65%, O p 15% and F p 14%) | C1 (Ag d 38%, Ag s 26% and F s 10%) | 0.0000, 0.0000, 0.0000 | 0.0000 | 0.0000 | 0.0000 | forbidden |
| 2.274 | V3 (Ag d 83% and F p 17%) | C1 (Ag d 38%, Ag s 26% and F s 10%) | 0.0000, 0.0307, 0.0000 | 0.0000 | 0.0184 | 0.0000 | weak |
| 2.283 | V4 (Ag d 66%, F p 18% and O p 14%) | C1 (Ag d 38%, Ag s 26% and F s 10%) | 0.0049, 0.0000, 0.0390 | 0.0029 | 0.0000 | 0.0234 | weak |
| 2.310 | V5 (Ag d 84% and F p 14%) | C1 (Ag d 38%, Ag s 26% and F s 10%) | 0.0000, 0.0000, 0.0000 | 0.0000 | 0.0000 | 0.0000 | forbidden |
| 2.426 | V6 (Ag d 79% and F p 18%) | C1 (Ag d 38%, Ag s 26% and F s 10%) | 0.0000, 0.0000, 0.0000 | 0.0000 | 0.0000 | 0.0000 | forbidden |
| 2.470 | V7 (Ag d 81% and F p 15%) | C1 (Ag d 38%, Ag s 26% and F s 10%) | 0.0789, 0.0000, 0.0210 | 0.0511 | 0.0000 | 0.0136 | allowed |
| 2.525 | V1 (Ag d 64% and O p 27%) | C2 (Ag s 39%, F p 17%, F s 13%, O p 10% and Ag d 10%) | 0.0075, 0.0000, 0.0208 | 0.0050 | 0.0000 | 0.0138 | weak |
| 2.624 | V8 (Ag d 87% and F p 12%) | C1 (Ag d 38%, Ag s 26% and F s 10%) | 0.0000, 0.0000, 0.0000 | 0.0000 | 0.0000 | 0.0000 | forbidden |
| 2.646 | V9 (Ag d 82% and F p 14%) | C1 (Ag d 38%, Ag s 26% and F s 10%) | 0.0000, 0.0000, 0.0000 | 0.0000 | 0.0000 | 0.0000 | forbidden |
| 2.673 | V10 (Ag d 91%) | C1 (Ag d 38%, Ag s 26% and F s 10%) | 0.0000, 0.0166, 0.0000 | 0.0000 | 0.0117 | 0.0000 | weak |
| 2.738 | V2 (Ag d 65%, O p 15% and F p 14%) | C2 (Ag s 39%, F p 17%, F s 13%, O p 10% and Ag d 10%) | 0.0000, 0.4066, 0.0000 | 0.0000 | 0.2922 | 0.0000 | allowed |

At (-0.5, 0, 0.5):

| ΔE (eV) | From | To | r² along x, y, z (Å²) | f along x | f along y | f along z | Kind |
| --- | --- | --- | --- | --- | --- | --- | --- |
| 3.335 | V1 (Ag d 69% and O p 23%) | C1 (Ag s 29%, F p 20%, O p 17%, Ag d 14% and Ag p 11%) | 0.0000, 0.6837, 0.0000 | 0.0000 | 0.5985 | 0.0000 | allowed |
| 3.589 | V1 (Ag d 69% and O p 23%) | C2 (Ag s 32%, O p 19%, Ag d 19% and F p 13%) | 0.0000, 0.0000, 0.0000 | 0.0000 | 0.0000 | 0.0000 | forbidden |
| 3.912 | V2 (Ag d 74% and O p 18%) | C1 (Ag s 29%, F p 20%, O p 17%, Ag d 14% and Ag p 11%) | 0.2150, 0.0000, 0.0145 | 0.2207 | 0.0000 | 0.0149 | allowed |
| 4.097 | V3 (Ag d 73% and F p 14%) | C1 (Ag s 29%, F p 20%, O p 17%, Ag d 14% and Ag p 11%) | 0.0259, 0.0000, 0.2009 | 0.0278 | 0.0000 | 0.2161 | allowed |
| 4.103 | V4 (Ag d 82% and F p 17%) | C1 (Ag s 29%, F p 20%, O p 17%, Ag d 14% and Ag p 11%) | 0.0000, 0.0223, 0.0000 | 0.0000 | 0.0240 | 0.0000 | weak |
| 4.130 | V5 (Ag d 83% and F p 16%) | C1 (Ag s 29%, F p 20%, O p 17%, Ag d 14% and Ag p 11%) | 0.0000, 0.0000, 0.0000 | 0.0000 | 0.0000 | 0.0000 | forbidden |
| 4.134 | V1 (Ag d 69% and O p 23%) | C3 (Ag s 39% and F p 32%) | 0.0000, 0.0031, 0.0000 | 0.0000 | 0.0034 | 0.0000 | weak |
| 4.166 | V2 (Ag d 74% and O p 18%) | C2 (Ag s 32%, O p 19%, Ag d 19% and F p 13%) | 0.0000, 0.0000, 0.0000 | 0.0000 | 0.0000 | 0.0000 | forbidden |
| 4.319 | V6 (Ag d 84% and F p 13%) | C1 (Ag s 29%, F p 20%, O p 17%, Ag d 14% and Ag p 11%) | 0.0000, 0.0000, 0.0000 | 0.0000 | 0.0000 | 0.0000 | forbidden |
| 4.352 | V3 (Ag d 73% and F p 14%) | C2 (Ag s 32%, O p 19%, Ag d 19% and F p 13%) | 0.0000, 0.0000, 0.0000 | 0.0000 | 0.0000 | 0.0000 | forbidden |
| 4.357 | V4 (Ag d 82% and F p 17%) | C2 (Ag s 32%, O p 19%, Ag d 19% and F p 13%) | 0.0000, 0.0000, 0.0000 | 0.0000 | 0.0000 | 0.0000 | forbidden |
| 4.385 | V5 (Ag d 83% and F p 16%) | C2 (Ag s 32%, O p 19%, Ag d 19% and F p 13%) | 0.0000, 0.0034, 0.0000 | 0.0000 | 0.0039 | 0.0000 | weak |

The lowest transition, at Γ, goes from Ag d 64% and O p 27% to Ag d 38%, Ag s 26% and F s 10%. It is forbidden. The lowest allowed one at the points listed lies 0.947 eV higher, at Γ.

#### The spectrum

These are rows of VASP's imaginary part, every 0.1 eV and then every 0.5, on the 7×4×3 mesh, from just under the gap, before any shift.

```
  frequency dependent IMAGINARY DIELECTRIC FUNCTION (independent particle, no local field effects) density-density
     E(ev)      X         Y         Z        XY        YZ        ZX
    1.300000    0.000000    0.000000    0.000000    0.000000    0.000000    0.000000
    1.400000    0.000000    0.000000    0.000000    0.000000    0.000000    0.000000
    1.500000    0.000000    0.000000    0.000000    0.000000    0.000000    0.000000
    1.600000    0.000074    0.000680    0.000157    0.000000    0.000000   -0.000097
    1.700000    0.000540    0.004238    0.001343    0.000000    0.000000   -0.000728
    1.800000    0.001474    0.010821    0.003096    0.000000    0.000000   -0.001404
    1.900000    0.004440    0.030450    0.005395    0.000000    0.000000   -0.001184
    2.000000    0.008969    0.072484    0.007870    0.000000    0.000000    0.001034
    2.100000    0.016468    0.098369    0.009876    0.000000    0.000000    0.005505
    2.200000    0.021493    0.112640    0.012879    0.000000    0.000000    0.009648
    2.300000    0.026350    0.123092    0.022075    0.000000    0.000000    0.010457
    2.400000    0.038556    0.145822    0.049731    0.000000    0.000000    0.003995
    2.500000    0.063516    0.223807    0.099217    0.000000    0.000000   -0.013498
    2.600000    0.107590    0.408835    0.178063    0.000000    0.000000   -0.036708
    2.700000    0.162936    0.692169    0.262091    0.000000    0.000000   -0.041910
    2.800000    0.184225    0.845663    0.270851    0.000000    0.000000   -0.022690
    2.900000    0.201600    0.749941    0.250445    0.000000    0.000000   -0.002407
    3.000000    0.237667    0.642187    0.262168    0.000000    0.000000    0.015275
    3.100000    0.283556    0.654027    0.299498    0.000000    0.000000    0.026560
    3.200000    0.335618    0.870848    0.358560    0.000000    0.000000    0.027101
    3.300000    0.406621    0.812761    0.515327    0.000000    0.000000   -0.004607
    3.400000    0.478749    0.725722    0.591866    0.000000    0.000000   -0.021417
    3.500000    0.503491    0.644835    0.514374    0.000000    0.000000    0.016661
    3.600000    0.558022    0.772439    0.492448    0.000000    0.000000    0.046495
    3.700000    0.832331    0.877579    0.537522    0.000000    0.000000    0.128075
    3.800000    1.088042    0.795844    0.631375    0.000000    0.000000    0.126663
    3.900000    1.133147    0.730972    0.849593    0.000000    0.000000    0.090821
    4.000000    1.104582    0.924096    0.975902    0.000000    0.000000   -0.001572
    4.100000    0.962360    0.623230    0.870105    0.000000    0.000000    0.018962
    4.200000    1.156587    0.691149    0.924102    0.000000    0.000000    0.059439
    4.300000    1.199365    0.865633    0.810265    0.000000    0.000000   -0.034133
    4.400000    1.197711    0.957375    0.841869    0.000000    0.000000   -0.001843
    4.500000    1.231693    1.120112    0.774372    0.000000    0.000000    0.055187
    4.600000    1.289048    1.006567    0.776068    0.000000    0.000000    0.031446
    4.700000    1.423439    1.016673    0.666603    0.000000    0.000000    0.054449
    4.800000    1.369730    0.987445    0.683294    0.000000    0.000000    0.007953
    4.900000    0.914150    0.977187    0.674526    0.000000    0.000000    0.046515
    5.000000    1.079640    1.122112    0.650324    0.000000    0.000000    0.001238
    5.100000    1.542730    1.175815    0.641293    0.000000    0.000000   -0.046222
    5.200000    2.185748    1.547462    0.669016    0.000000    0.000000   -0.028193
    5.300000    2.278419    1.324096    0.700847    0.000000    0.000000    0.047320
    5.400000    1.255568    1.209950    0.763787    0.000000    0.000000    0.002072
    5.500000    1.406154    1.744571    0.857603    0.000000    0.000000    0.147989
    5.600000    1.074107    1.182049    0.998705    0.000000    0.000000    0.173568
    5.700000    0.983417    1.344845    1.011242    0.000000    0.000000    0.241714
    5.800000    0.888052    1.582075    0.960006    0.000000    0.000000    0.208981
    5.900000    1.076966    1.723953    0.829346    0.000000    0.000000    0.144246
    6.000000    1.181810    1.911070    0.888833    0.000000    0.000000    0.161772
    6.100000    1.317178    1.800352    0.979956    0.000000    0.000000    0.123197
    6.200000    1.494170    1.596813    1.173444    0.000000    0.000000    0.067981
    6.300000    1.655028    1.446803    1.204068    0.000000    0.000000    0.083443
    6.400000    1.571244    1.444522    1.209211    0.000000    0.000000    0.050977
    6.500000    1.342329    1.472665    1.179012    0.000000    0.000000    0.068516
    6.600000    1.165291    1.514734    1.131231    0.000000    0.000000    0.044195
    6.700000    1.155241    1.510114    1.048181    0.000000    0.000000    0.035151
    6.800000    1.384884    1.759089    1.241862    0.000000    0.000000    0.147391
    6.900000    1.581902    1.912095    1.434077    0.000000    0.000000    0.209290
    7.000000    1.543539    1.863637    1.444302    0.000000    0.000000    0.153679
    7.100000    1.597563    1.789082    1.433499    0.000000    0.000000    0.188235
    7.200000    1.587637    1.655188    1.480992    0.000000    0.000000    0.228688
    7.300000    1.823900    1.813653    1.563266    0.000000    0.000000    0.262325
    7.400000    1.940535    1.981998    1.781193    0.000000    0.000000    0.355281
    7.500000    1.639478    1.956302    1.925067    0.000000    0.000000    0.258512
    7.600000    1.590955    1.743137    2.086297    0.000000    0.000000    0.138662
    7.700000    1.411992    1.683940    1.833085    0.000000    0.000000    0.046154
    7.800000    1.387327    1.764366    1.675878    0.000000    0.000000    0.022159
    7.900000    1.416282    1.967412    1.580769    0.000000    0.000000   -0.080124
    8.000000    1.615391    1.975365    1.775983    0.000000    0.000000   -0.148613
    8.100000    1.656951    1.895004    1.680923    0.000000    0.000000   -0.137006
    8.200000    1.525718    1.807577    1.562141    0.000000    0.000000   -0.161175
    8.300000    1.554252    1.604311    1.632364    0.000000    0.000000   -0.254708
    8.400000    1.602028    1.747814    1.966181    0.000000    0.000000   -0.206619
    8.500000    1.534174    1.897727    1.956153    0.000000    0.000000   -0.162133
    8.600000    1.559556    1.664978    1.831279    0.000000    0.000000   -0.133900
    8.700000    1.814984    1.559456    1.916150    0.000000    0.000000   -0.142097
    8.800000    1.840832    1.613512    1.965286    0.000000    0.000000   -0.137611
    8.900000    1.840711    1.839313    2.019450    0.000000    0.000000   -0.089293
    9.000000    1.761107    1.792087    1.916671    0.000000    0.000000   -0.179200
    9.100000    1.834593    1.635953    1.901483    0.000000    0.000000   -0.119660
    9.200000    1.589060    1.457884    1.814834    0.000000    0.000000   -0.002603
    9.300000    1.475474    1.375195    1.822929    0.000000    0.000000   -0.069426
    9.400000    1.754705    1.627095    1.761692    0.000000    0.000000   -0.148942
    9.500000    1.749616    1.662245    1.762097    0.000000    0.000000   -0.062588
    9.600000    1.501924    1.588427    1.863900    0.000000    0.000000    0.030039
    9.700000    1.496406    1.588245    1.944125    0.000000    0.000000    0.040689
    9.800000    1.280106    1.802640    1.696129    0.000000    0.000000   -0.031277
    9.900000    1.565631    1.766550    1.727305    0.000000    0.000000   -0.046164
   10.000000    1.579269    1.663673    1.770036    0.000000    0.000000   -0.048483
   10.100000    1.493039    1.619277    1.529177    0.000000    0.000000    0.016161
   10.200000    1.424401    1.617815    1.576285    0.000000    0.000000   -0.005804
   10.300000    1.454673    1.638002    1.603363    0.000000    0.000000   -0.038755
   10.400000    1.563390    1.740283    1.619615    0.000000    0.000000   -0.082439
   10.500000    1.518547    1.618807    1.535226    0.000000    0.000000   -0.067562
   10.600000    1.452958    1.455445    1.511423    0.000000    0.000000   -0.053662
   10.700000    1.386995    1.353734    1.528328    0.000000    0.000000   -0.011236
   10.800000    1.366314    1.394774    1.359474    0.000000    0.000000   -0.020956
   10.900000    1.416448    1.472301    1.373430    0.000000    0.000000   -0.032908
   11.000000    1.423159    1.564346    1.401450    0.000000    0.000000   -0.044773
   11.100000    1.482470    1.569937    1.453181    0.000000    0.000000   -0.020878
   11.200000    1.460262    1.411913    1.388951    0.000000    0.000000    0.018122
   11.300000    1.467814    1.325106    1.388498    0.000000    0.000000    0.069573
   11.400000    1.499764    1.358811    1.296897    0.000000    0.000000    0.045606
   11.500000    1.462222    1.313528    1.292404    0.000000    0.000000   -0.000838
   12.000000    1.286047    1.292051    1.383573    0.000000    0.000000   -0.005336
   12.500000    1.334434    1.224918    1.259750    0.000000    0.000000    0.005033
   13.000000    1.177268    1.057882    1.215947    0.000000    0.000000   -0.029143
   13.500000    1.136083    1.137354    1.136188    0.000000    0.000000   -0.009174
   14.000000    1.245886    1.256794    1.309981    0.000000    0.000000   -0.006066
   14.500000    1.313675    1.218218    1.390355    0.000000    0.000000    0.023087
   15.000000    1.347072    1.171941    1.275736    0.000000    0.000000    0.132773
   15.500000    1.166862    1.269745    1.231727    0.000000    0.000000   -0.010067
   16.000000    1.197672    1.249818    1.259127    0.000000    0.000000   -0.006167
   16.500000    1.265049    1.270891    1.300089    0.000000    0.000000    0.054364
   17.000000    1.360853    1.251436    1.359107    0.000000    0.000000   -0.116019
   17.500000    1.414451    1.491377    1.431325    0.000000    0.000000   -0.089417
   18.000000    1.494145    1.453207    1.536944    0.000000    0.000000   -0.006765
   18.500000    1.684443    1.533550    1.606492    0.000000    0.000000    0.024619
   19.000000    1.545555    1.513162    1.415598    0.000000    0.000000    0.042649
   19.500000    1.272370    1.288542    1.408496    0.000000    0.000000    0.019043
   20.000000    1.160058    1.266198    1.343813    0.000000    0.000000    0.052916
   20.500000    1.347453    1.387197    1.565123    0.000000    0.000000    0.074020
   21.000000    1.646360    1.378602    1.663534    0.000000    0.000000    0.222370
   21.500000    1.286623    1.303625    1.366382    0.000000    0.000000    0.089892
   22.000000    1.221804    1.239086    1.320600    0.000000    0.000000    0.032513
   22.500000    1.165156    1.246163    1.166080    0.000000    0.000000    0.073951
   23.000000    1.086276    1.215715    1.230372    0.000000    0.000000    0.161920
   23.500000    1.058203    1.191197    1.038215    0.000000    0.000000    0.063263
```

Every transition under 30 eV was moved up by the 1.181 eV that brings the gap to HSE06's, with its dipole kept, and ε₁ was found again. That takes the mean static permittivity from 2.87 to 2.65, with principal values from 2.56 to 2.73.

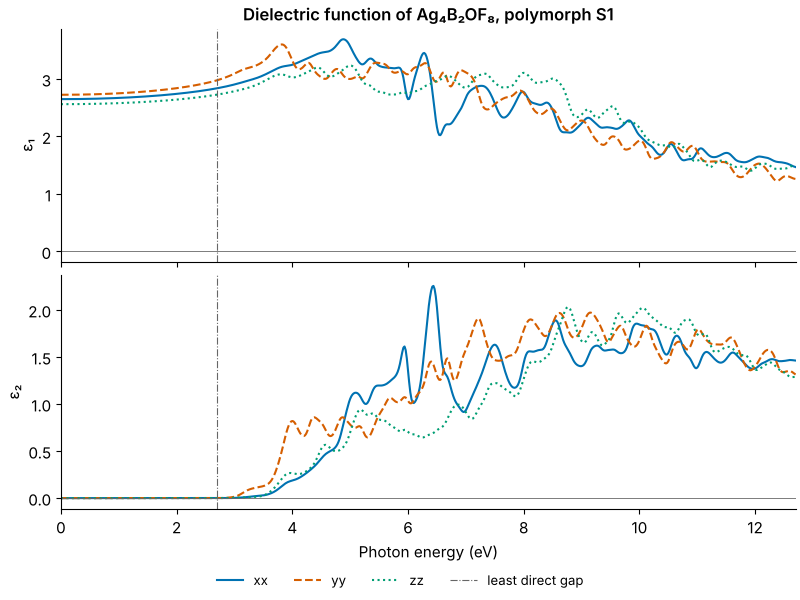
The real (top) and imaginary (bottom) diagonal parts of the dielectric tensor from independent transitions in r²SCAN+rVV10, moved up by 1.18 eV to HSE06's gap, smoothed by 0.05 eV.

The table gives the tensor that results, in the axes above, each value as a mean over 0.02 eV. The complex index is n + ik = √ε, the absorption coefficient is α = 4πk/λ, and the reflectance face on is |(√ε − 1)/(√ε + 1)|². In the table n, k and α are those of the mean of the tensor's diagonal, and R is the mean over its three principal polarisations.

| Energy (eV) | ε₁ xx | ε₁ yy | ε₁ zz | ε₁ xz | ε₂ xx | ε₂ yy | ε₂ zz | ε₂ xz | n | k | α (1/µm) | R (%) |
| --- | --- | --- | --- | --- | --- | --- | --- | --- | --- | --- | --- | --- |
| 0.0 | 2.65 | 2.73 | 2.56 | 0.02 | 0.00 | 0.00 | 0.00 | 0.00 | 1.626 | 0.000 | 0.00 | 5.7 |
| 0.5 | 2.65 | 2.73 | 2.57 | 0.02 | 0.00 | 0.00 | 0.00 | 0.00 | 1.628 | 0.000 | 0.00 | 5.7 |
| 1.0 | 2.67 | 2.75 | 2.58 | 0.02 | 0.00 | 0.00 | 0.00 | 0.00 | 1.633 | 0.000 | 0.00 | 5.8 |
| 1.5 | 2.70 | 2.79 | 2.60 | 0.02 | 0.00 | 0.00 | 0.00 | 0.00 | 1.642 | 0.000 | 0.00 | 5.9 |
| 1.8 | 2.72 | 2.82 | 2.62 | 0.02 | 0.00 | 0.00 | 0.00 | 0.00 | 1.649 | 0.000 | 0.00 | 6.0 |
| 1.9 | 2.73 | 2.83 | 2.63 | 0.02 | 0.00 | 0.00 | 0.00 | 0.00 | 1.652 | 0.000 | 0.00 | 6.0 |
| 2.0 | 2.74 | 2.84 | 2.64 | 0.02 | 0.00 | 0.00 | 0.00 | 0.00 | 1.656 | 0.000 | 0.00 | 6.1 |
| 2.1 | 2.75 | 2.85 | 2.65 | 0.02 | 0.00 | 0.00 | 0.00 | 0.00 | 1.659 | 0.000 | 0.00 | 6.1 |
| 2.2 | 2.76 | 2.87 | 2.66 | 0.02 | 0.00 | 0.00 | 0.00 | 0.00 | 1.663 | 0.000 | 0.00 | 6.2 |
| 2.3 | 2.78 | 2.89 | 2.67 | 0.02 | 0.00 | 0.00 | 0.00 | 0.00 | 1.667 | 0.000 | 0.00 | 6.3 |
| 2.4 | 2.79 | 2.91 | 2.68 | 0.02 | 0.00 | 0.00 | 0.00 | 0.00 | 1.671 | 0.000 | 0.00 | 6.3 |
| 2.5 | 2.80 | 2.93 | 2.70 | 0.02 | 0.00 | 0.00 | 0.00 | 0.00 | 1.676 | 0.000 | 0.00 | 6.4 |
| 2.6 | 2.82 | 2.95 | 2.71 | 0.02 | 0.00 | 0.00 | 0.00 | 0.00 | 1.681 | 0.000 | 0.00 | 6.5 |
| 2.7 | 2.84 | 2.98 | 2.73 | 0.02 | 0.00 | 0.00 | 0.00 | 0.00 | 1.687 | 0.000 | 0.00 | 6.5 |
| 2.8 | 2.86 | 3.01 | 2.75 | 0.02 | 0.00 | 0.00 | 0.00 | 0.00 | 1.694 | 0.000 | 0.00 | 6.6 |
| 2.9 | 2.88 | 3.05 | 2.77 | 0.03 | 0.00 | 0.01 | 0.00 | 0.00 | 1.702 | 0.001 | 0.02 | 6.7 |
| 3.0 | 2.90 | 3.09 | 2.79 | 0.03 | 0.00 | 0.01 | 0.00 | 0.00 | 1.711 | 0.002 | 0.05 | 6.9 |
| 3.1 | 2.93 | 3.15 | 2.81 | 0.03 | 0.01 | 0.04 | 0.01 | 0.00 | 1.721 | 0.005 | 0.15 | 7.0 |
| 3.2 | 2.96 | 3.18 | 2.84 | 0.03 | 0.01 | 0.08 | 0.01 | 0.00 | 1.730 | 0.009 | 0.30 | 7.1 |
| 3.3 | 2.99 | 3.21 | 2.87 | 0.03 | 0.02 | 0.10 | 0.01 | 0.01 | 1.738 | 0.012 | 0.42 | 7.3 |
| 3.4 | 3.02 | 3.24 | 2.90 | 0.03 | 0.02 | 0.11 | 0.01 | 0.01 | 1.748 | 0.014 | 0.49 | 7.4 |
| 3.5 | 3.06 | 3.30 | 2.96 | 0.02 | 0.03 | 0.13 | 0.03 | 0.01 | 1.763 | 0.017 | 0.60 | 7.6 |
| 3.6 | 3.11 | 3.40 | 3.01 | 0.01 | 0.04 | 0.15 | 0.06 | 0.00 | 1.782 | 0.024 | 0.86 | 7.9 |
| 3.7 | 3.16 | 3.53 | 3.06 | 0.01 | 0.07 | 0.25 | 0.11 | -0.02 | 1.804 | 0.040 | 1.50 | 8.2 |
| 3.8 | 3.21 | 3.61 | 3.09 | 0.02 | 0.12 | 0.45 | 0.19 | -0.04 | 1.818 | 0.070 | 2.69 | 8.5 |
| 3.9 | 3.23 | 3.56 | 3.06 | 0.06 | 0.17 | 0.73 | 0.27 | -0.04 | 1.815 | 0.107 | 4.23 | 8.5 |
| 4.0 | 3.24 | 3.32 | 3.02 | 0.07 | 0.19 | 0.85 | 0.27 | -0.02 | 1.791 | 0.122 | 4.93 | 8.3 |
| 4.1 | 3.29 | 3.14 | 3.04 | 0.08 | 0.21 | 0.72 | 0.25 | 0.00 | 1.780 | 0.110 | 4.57 | 8.1 |
| 4.2 | 3.33 | 3.21 | 3.09 | 0.07 | 0.25 | 0.64 | 0.27 | 0.02 | 1.795 | 0.107 | 4.55 | 8.3 |
| 4.3 | 3.38 | 3.37 | 3.14 | 0.06 | 0.29 | 0.85 | 0.31 | 0.03 | 1.820 | 0.133 | 5.80 | 8.7 |
| 4.4 | 3.42 | 3.10 | 3.20 | 0.04 | 0.35 | 0.86 | 0.37 | 0.03 | 1.806 | 0.146 | 6.50 | 8.6 |
| 4.5 | 3.46 | 3.03 | 3.19 | 0.04 | 0.42 | 0.80 | 0.54 | -0.01 | 1.804 | 0.163 | 7.45 | 8.6 |
| 4.6 | 3.47 | 2.97 | 3.04 | 0.09 | 0.49 | 0.66 | 0.58 | -0.01 | 1.785 | 0.161 | 7.51 | 8.3 |
| 4.7 | 3.51 | 3.14 | 3.04 | 0.10 | 0.51 | 0.66 | 0.50 | 0.02 | 1.803 | 0.154 | 7.34 | 8.5 |
| 4.8 | 3.62 | 3.21 | 3.11 | 0.12 | 0.57 | 0.81 | 0.50 | 0.05 | 1.828 | 0.172 | 8.35 | 8.9 |
| 4.9 | 3.68 | 3.02 | 3.17 | 0.08 | 0.84 | 0.86 | 0.55 | 0.13 | 1.825 | 0.205 | 10.19 | 9.0 |
| 5.0 | 3.56 | 2.99 | 3.28 | 0.02 | 1.11 | 0.78 | 0.69 | 0.13 | 1.825 | 0.236 | 11.94 | 9.2 |
| 5.1 | 3.37 | 3.04 | 3.18 | -0.05 | 1.13 | 0.72 | 0.87 | 0.07 | 1.805 | 0.252 | 13.02 | 9.0 |
| 5.2 | 3.20 | 2.91 | 2.95 | 0.00 | 1.08 | 0.82 | 0.96 | 0.00 | 1.759 | 0.271 | 14.28 | 8.4 |
| 5.3 | 3.34 | 3.12 | 2.90 | 0.02 | 0.98 | 0.63 | 0.86 | 0.02 | 1.780 | 0.231 | 12.38 | 8.5 |
| 5.4 | 3.35 | 3.31 | 2.85 | 0.01 | 1.20 | 0.75 | 0.95 | 0.07 | 1.801 | 0.268 | 14.67 | 9.0 |
| 5.5 | 3.22 | 3.29 | 2.79 | 0.01 | 1.18 | 0.90 | 0.78 | -0.06 | 1.780 | 0.267 | 14.90 | 8.7 |
| 5.6 | 3.20 | 3.28 | 2.75 | 0.07 | 1.20 | 0.99 | 0.83 | 0.00 | 1.776 | 0.282 | 16.03 | 8.7 |
| 5.7 | 3.20 | 3.13 | 2.72 | 0.09 | 1.25 | 1.10 | 0.76 | 0.09 | 1.762 | 0.294 | 17.00 | 8.6 |
| 5.8 | 3.18 | 3.11 | 2.71 | 0.02 | 1.29 | 1.01 | 0.74 | 0.04 | 1.757 | 0.288 | 16.93 | 8.5 |
| 5.9 | 3.24 | 3.16 | 2.80 | 0.01 | 1.45 | 1.03 | 0.68 | 0.06 | 1.776 | 0.296 | 17.73 | 8.9 |
| 6.0 | 2.39 | 3.03 | 2.72 | 0.06 | 1.20 | 0.97 | 0.68 | 0.03 | 1.672 | 0.284 | 17.25 | 7.5 |
| 6.1 | 3.05 | 3.23 | 2.80 | -0.01 | 1.01 | 1.06 | 0.70 | 0.03 | 1.759 | 0.262 | 16.17 | 8.4 |
| 6.2 | 3.28 | 3.21 | 2.80 | -0.01 | 1.09 | 1.13 | 0.64 | -0.02 | 1.780 | 0.268 | 16.82 | 8.7 |
| 6.3 | 3.54 | 3.33 | 2.90 | 0.06 | 1.69 | 1.22 | 0.64 | -0.04 | 1.833 | 0.323 | 20.63 | 9.8 |
| 6.4 | 3.02 | 3.05 | 2.92 | 0.15 | 2.24 | 1.53 | 0.67 | -0.01 | 1.781 | 0.416 | 26.99 | 10.2 |
| 6.5 | 2.00 | 2.90 | 2.98 | 0.11 | 2.10 | 1.26 | 0.73 | 0.04 | 1.671 | 0.408 | 26.86 | 9.2 |
| 6.6 | 2.14 | 3.13 | 3.00 | 0.19 | 1.24 | 1.22 | 0.75 | 0.04 | 1.690 | 0.316 | 21.14 | 8.0 |
| 6.7 | 2.14 | 2.74 | 3.06 | 0.14 | 1.34 | 1.65 | 0.91 | 0.13 | 1.673 | 0.388 | 26.35 | 8.5 |
| 6.8 | 2.29 | 3.00 | 2.99 | 0.13 | 1.06 | 1.24 | 1.02 | 0.18 | 1.692 | 0.327 | 22.55 | 8.0 |
| 6.9 | 2.41 | 3.20 | 2.89 | 0.03 | 1.06 | 1.44 | 1.03 | 0.27 | 1.718 | 0.343 | 23.97 | 8.4 |
| 7.0 | 2.70 | 3.10 | 2.82 | -0.02 | 0.90 | 1.58 | 0.94 | 0.19 | 1.727 | 0.330 | 23.38 | 8.5 |
| 7.1 | 2.80 | 3.06 | 2.93 | -0.02 | 1.09 | 1.77 | 0.82 | 0.15 | 1.747 | 0.351 | 25.25 | 9.0 |
| 7.2 | 2.88 | 2.85 | 3.10 | -0.03 | 1.20 | 1.96 | 0.93 | 0.18 | 1.759 | 0.388 | 28.34 | 9.6 |
| 7.3 | 2.89 | 2.47 | 3.09 | -0.10 | 1.34 | 1.73 | 1.01 | 0.11 | 1.723 | 0.394 | 29.17 | 9.2 |
| 7.4 | 2.82 | 2.45 | 3.08 | -0.05 | 1.56 | 1.56 | 1.21 | 0.08 | 1.721 | 0.420 | 31.52 | 9.3 |
| 7.5 | 2.58 | 2.59 | 2.94 | -0.07 | 1.67 | 1.47 | 1.20 | 0.08 | 1.698 | 0.427 | 32.45 | 9.1 |
| 7.6 | 2.33 | 2.64 | 2.84 | -0.04 | 1.55 | 1.45 | 1.19 | 0.05 | 1.667 | 0.419 | 32.25 | 8.6 |
| 7.7 | 2.33 | 2.70 | 2.85 | -0.02 | 1.30 | 1.50 | 1.15 | 0.04 | 1.668 | 0.394 | 30.71 | 8.3 |
| 7.8 | 2.48 | 2.70 | 2.86 | 0.01 | 1.16 | 1.52 | 1.12 | 0.04 | 1.680 | 0.377 | 29.78 | 8.3 |
| 7.9 | 2.67 | 2.84 | 3.03 | 0.08 | 1.15 | 1.58 | 1.06 | 0.05 | 1.726 | 0.366 | 29.32 | 8.8 |
| 8.0 | 2.85 | 2.78 | 3.12 | 0.10 | 1.46 | 1.78 | 1.27 | 0.18 | 1.760 | 0.427 | 34.66 | 9.8 |
| 8.1 | 2.60 | 2.60 | 3.04 | -0.01 | 1.56 | 1.91 | 1.45 | 0.20 | 1.724 | 0.476 | 39.08 | 9.9 |
| 8.2 | 2.58 | 2.42 | 2.92 | -0.02 | 1.55 | 1.84 | 1.43 | 0.15 | 1.692 | 0.475 | 39.50 | 9.5 |
| 8.3 | 2.52 | 2.37 | 2.95 | -0.01 | 1.58 | 1.77 | 1.44 | 0.19 | 1.685 | 0.474 | 39.88 | 9.4 |
| 8.4 | 2.65 | 2.49 | 2.96 | -0.01 | 1.64 | 1.70 | 1.49 | 0.25 | 1.709 | 0.470 | 40.04 | 9.6 |
| 8.5 | 2.49 | 2.50 | 3.04 | -0.07 | 1.86 | 1.85 | 1.61 | 0.27 | 1.716 | 0.517 | 44.53 | 10.3 |
| 8.6 | 2.13 | 2.33 | 2.95 | -0.20 | 1.89 | 1.99 | 1.80 | 0.36 | 1.671 | 0.567 | 49.45 | 10.6 |
| 8.7 | 2.08 | 2.13 | 2.86 | -0.34 | 1.62 | 1.96 | 2.01 | 0.24 | 1.637 | 0.569 | 50.21 | 10.2 |
| 8.8 | 2.04 | 2.11 | 2.49 | -0.37 | 1.55 | 1.71 | 2.06 | 0.12 | 1.589 | 0.558 | 49.81 | 9.5 |
| 8.9 | 2.13 | 2.23 | 2.32 | -0.35 | 1.41 | 1.68 | 1.77 | 0.04 | 1.578 | 0.514 | 46.40 | 8.7 |
| 9.0 | 2.22 | 2.30 | 2.37 | -0.36 | 1.39 | 1.79 | 1.67 | 0.01 | 1.597 | 0.506 | 46.17 | 8.8 |
| 9.1 | 2.38 | 2.20 | 2.57 | -0.41 | 1.46 | 1.96 | 1.68 | -0.15 | 1.629 | 0.522 | 48.12 | 9.4 |
| 9.2 | 2.26 | 1.99 | 2.39 | -0.25 | 1.62 | 1.97 | 1.79 | -0.16 | 1.591 | 0.563 | 52.51 | 9.5 |
| 9.3 | 2.17 | 1.87 | 2.31 | -0.24 | 1.65 | 1.86 | 1.65 | -0.16 | 1.556 | 0.552 | 52.07 | 9.1 |
| 9.4 | 2.18 | 1.79 | 2.50 | -0.27 | 1.53 | 1.72 | 1.60 | -0.21 | 1.557 | 0.518 | 49.39 | 8.6 |
| 9.5 | 2.15 | 2.04 | 2.52 | -0.09 | 1.52 | 1.66 | 1.63 | -0.25 | 1.579 | 0.508 | 48.91 | 8.6 |
| 9.6 | 2.09 | 1.99 | 2.47 | -0.08 | 1.57 | 1.79 | 2.00 | -0.22 | 1.582 | 0.564 | 54.87 | 9.4 |
| 9.7 | 2.18 | 1.81 | 2.22 | -0.02 | 1.55 | 1.93 | 1.93 | -0.15 | 1.551 | 0.581 | 57.09 | 9.4 |
| 9.8 | 2.31 | 1.80 | 2.26 | -0.04 | 1.59 | 1.68 | 1.84 | -0.14 | 1.556 | 0.547 | 54.35 | 9.0 |
| 9.9 | 2.18 | 1.85 | 2.24 | -0.02 | 1.85 | 1.56 | 1.94 | -0.15 | 1.555 | 0.574 | 57.56 | 9.3 |
| 10.0 | 2.01 | 1.96 | 2.19 | 0.01 | 1.83 | 1.66 | 2.00 | -0.14 | 1.549 | 0.592 | 59.99 | 9.5 |
| 10.1 | 1.92 | 1.87 | 1.99 | -0.05 | 1.86 | 1.86 | 2.06 | -0.10 | 1.525 | 0.632 | 64.72 | 10.0 |
| 10.2 | 1.85 | 1.55 | 1.93 | 0.00 | 1.78 | 1.71 | 1.93 | -0.21 | 1.468 | 0.615 | 63.53 | 9.3 |
| 10.3 | 1.68 | 1.61 | 1.86 | 0.11 | 1.76 | 1.59 | 1.87 | -0.11 | 1.442 | 0.602 | 62.90 | 8.8 |
| 10.4 | 1.67 | 1.69 | 1.83 | 0.04 | 1.57 | 1.48 | 1.80 | 0.00 | 1.431 | 0.564 | 59.49 | 8.1 |
| 10.5 | 1.86 | 1.88 | 1.85 | -0.04 | 1.49 | 1.39 | 1.86 | -0.10 | 1.467 | 0.538 | 57.26 | 8.0 |
| 10.6 | 1.81 | 1.88 | 1.80 | 0.09 | 1.74 | 1.64 | 1.74 | -0.13 | 1.471 | 0.580 | 62.30 | 8.7 |
| 10.7 | 1.63 | 1.78 | 1.95 | 0.14 | 1.73 | 1.67 | 1.81 | -0.03 | 1.462 | 0.594 | 64.45 | 8.9 |
| 10.8 | 1.61 | 1.72 | 1.77 | 0.04 | 1.51 | 1.56 | 1.86 | 0.02 | 1.425 | 0.576 | 63.04 | 8.2 |
| 10.9 | 1.59 | 1.87 | 1.59 | -0.01 | 1.49 | 1.62 | 1.92 | 0.03 | 1.425 | 0.589 | 65.03 | 8.5 |
| 11.0 | 1.78 | 1.77 | 1.60 | -0.02 | 1.33 | 1.85 | 1.71 | -0.04 | 1.429 | 0.571 | 63.62 | 8.2 |
| 11.1 | 1.78 | 1.56 | 1.61 | 0.01 | 1.57 | 1.72 | 1.75 | -0.05 | 1.415 | 0.593 | 66.77 | 8.5 |
| 11.2 | 1.65 | 1.56 | 1.41 | 0.03 | 1.57 | 1.66 | 1.72 | -0.05 | 1.378 | 0.598 | 67.93 | 8.4 |
| 11.3 | 1.63 | 1.58 | 1.54 | 0.01 | 1.48 | 1.63 | 1.53 | 0.02 | 1.378 | 0.561 | 64.22 | 7.7 |
| 11.4 | 1.67 | 1.55 | 1.58 | -0.04 | 1.42 | 1.63 | 1.58 | -0.01 | 1.383 | 0.558 | 64.50 | 7.7 |
| 11.5 | 1.72 | 1.57 | 1.56 | -0.03 | 1.47 | 1.65 | 1.60 | -0.04 | 1.392 | 0.566 | 65.93 | 7.9 |
| 11.6 | 1.67 | 1.43 | 1.49 | 0.00 | 1.57 | 1.73 | 1.60 | -0.08 | 1.372 | 0.595 | 70.00 | 8.3 |
| 11.7 | 1.56 | 1.30 | 1.46 | 0.03 | 1.49 | 1.60 | 1.52 | -0.07 | 1.332 | 0.577 | 68.44 | 7.7 |
| 11.8 | 1.55 | 1.30 | 1.49 | 0.06 | 1.46 | 1.44 | 1.53 | -0.04 | 1.326 | 0.557 | 66.62 | 7.3 |
| 11.9 | 1.57 | 1.39 | 1.38 | 0.04 | 1.38 | 1.33 | 1.48 | -0.01 | 1.316 | 0.531 | 64.00 | 6.8 |
| 12.0 | 1.63 | 1.51 | 1.44 | 0.02 | 1.36 | 1.40 | 1.34 | -0.02 | 1.337 | 0.512 | 62.24 | 6.6 |
| 12.1 | 1.66 | 1.55 | 1.54 | 0.03 | 1.44 | 1.52 | 1.40 | -0.02 | 1.365 | 0.532 | 65.25 | 7.1 |
| 12.2 | 1.65 | 1.44 | 1.54 | 0.04 | 1.44 | 1.57 | 1.42 | -0.04 | 1.357 | 0.545 | 67.35 | 7.3 |
| 12.3 | 1.59 | 1.29 | 1.45 | 0.08 | 1.48 | 1.56 | 1.44 | -0.01 | 1.327 | 0.563 | 70.25 | 7.5 |
| 12.4 | 1.55 | 1.20 | 1.42 | 0.07 | 1.44 | 1.36 | 1.35 | 0.04 | 1.295 | 0.535 | 67.27 | 6.8 |
| 12.5 | 1.54 | 1.32 | 1.42 | 0.02 | 1.46 | 1.33 | 1.34 | 0.07 | 1.306 | 0.528 | 66.84 | 6.7 |
| 12.6 | 1.50 | 1.30 | 1.46 | -0.03 | 1.49 | 1.37 | 1.28 | 0.06 | 1.305 | 0.528 | 67.45 | 6.7 |
| 12.7 | 1.46 | 1.26 | 1.52 | -0.03 | 1.46 | 1.30 | 1.29 | 0.00 | 1.297 | 0.521 | 67.01 | 6.5 |
| 13.0 | 1.42 | 1.46 | 1.53 | -0.02 | 1.36 | 1.13 | 1.29 | 0.00 | 1.305 | 0.482 | 63.57 | 5.9 |
| 13.5 | 1.47 | 1.36 | 1.52 | 0.06 | 1.35 | 1.21 | 1.25 | -0.03 | 1.299 | 0.488 | 66.77 | 6.0 |
| 14.0 | 1.40 | 1.32 | 1.52 | 0.02 | 1.22 | 1.11 | 1.32 | -0.05 | 1.280 | 0.474 | 67.31 | 5.6 |
| 14.5 | 1.45 | 1.50 | 1.50 | 0.07 | 1.20 | 1.12 | 1.21 | -0.05 | 1.299 | 0.454 | 66.73 | 5.4 |
| 15.0 | 1.55 | 1.52 | 1.58 | 0.05 | 1.17 | 1.23 | 1.31 | -0.01 | 1.328 | 0.466 | 70.80 | 5.8 |
| 15.5 | 1.49 | 1.40 | 1.46 | 0.06 | 1.23 | 1.16 | 1.24 | 0.06 | 1.293 | 0.469 | 73.66 | 5.6 |
| 16.0 | 1.35 | 1.38 | 1.34 | 0.08 | 1.40 | 1.22 | 1.35 | 0.06 | 1.275 | 0.518 | 84.03 | 6.3 |
| 16.5 | 1.32 | 1.49 | 1.36 | -0.04 | 1.31 | 1.26 | 1.29 | 0.05 | 1.281 | 0.503 | 84.08 | 6.1 |
| 17.0 | 1.38 | 1.38 | 1.38 | -0.02 | 1.24 | 1.25 | 1.28 | 0.01 | 1.273 | 0.494 | 85.05 | 5.9 |
| 17.5 | 1.41 | 1.40 | 1.48 | 0.02 | 1.25 | 1.25 | 1.23 | 0.07 | 1.290 | 0.483 | 85.59 | 5.8 |
| 18.0 | 1.45 | 1.33 | 1.39 | -0.09 | 1.21 | 1.24 | 1.29 | -0.04 | 1.276 | 0.489 | 89.18 | 5.8 |
| 18.5 | 1.36 | 1.45 | 1.36 | 0.00 | 1.46 | 1.33 | 1.37 | -0.09 | 1.295 | 0.536 | 100.48 | 6.8 |
| 19.0 | 1.31 | 1.22 | 1.30 | 0.07 | 1.46 | 1.60 | 1.52 | -0.14 | 1.278 | 0.596 | 114.79 | 7.8 |
| 19.5 | 1.28 | 1.17 | 1.23 | 0.10 | 1.57 | 1.50 | 1.51 | 0.02 | 1.262 | 0.606 | 119.85 | 8.0 |
| 20.0 | 0.99 | 1.06 | 0.95 | 0.13 | 1.65 | 1.53 | 1.58 | 0.06 | 1.200 | 0.661 | 134.07 | 9.1 |
| 20.5 | 0.74 | 0.74 | 0.89 | 0.08 | 1.51 | 1.43 | 1.57 | 0.06 | 1.116 | 0.674 | 140.08 | 9.5 |
| 21.0 | 0.72 | 0.83 | 0.87 | 0.06 | 1.36 | 1.31 | 1.41 | 0.09 | 1.093 | 0.622 | 132.43 | 8.3 |
| 21.5 | 0.97 | 0.86 | 1.03 | 0.04 | 1.27 | 1.35 | 1.52 | 0.04 | 1.147 | 0.603 | 131.34 | 7.8 |
| 22.0 | 0.86 | 0.80 | 0.70 | 0.12 | 1.53 | 1.33 | 1.57 | 0.19 | 1.110 | 0.665 | 148.34 | 9.3 |
| 22.5 | 0.61 | 0.82 | 0.54 | -0.11 | 1.35 | 1.28 | 1.37 | 0.13 | 1.035 | 0.644 | 146.90 | 9.2 |
| 23.0 | 0.59 | 0.71 | 0.50 | -0.08 | 1.13 | 1.23 | 1.25 | 0.05 | 0.986 | 0.610 | 142.09 | 8.7 |
| 23.5 | 0.55 | 0.66 | 0.51 | -0.01 | 1.17 | 1.33 | 1.22 | 0.07 | 0.985 | 0.629 | 149.86 | 9.2 |
| 24.0 | 0.56 | 0.63 | 0.55 | 0.02 | 1.07 | 1.25 | 1.24 | 0.14 | 0.976 | 0.609 | 148.17 | 8.7 |
| 24.5 | 0.51 | 0.49 | 0.34 | -0.12 | 1.16 | 1.18 | 1.15 | 0.08 | 0.921 | 0.632 | 156.98 | 10.0 |
| 25.0 | 0.56 | 0.47 | 0.38 | -0.11 | 1.10 | 1.10 | 1.00 | -0.01 | 0.904 | 0.591 | 149.68 | 9.2 |

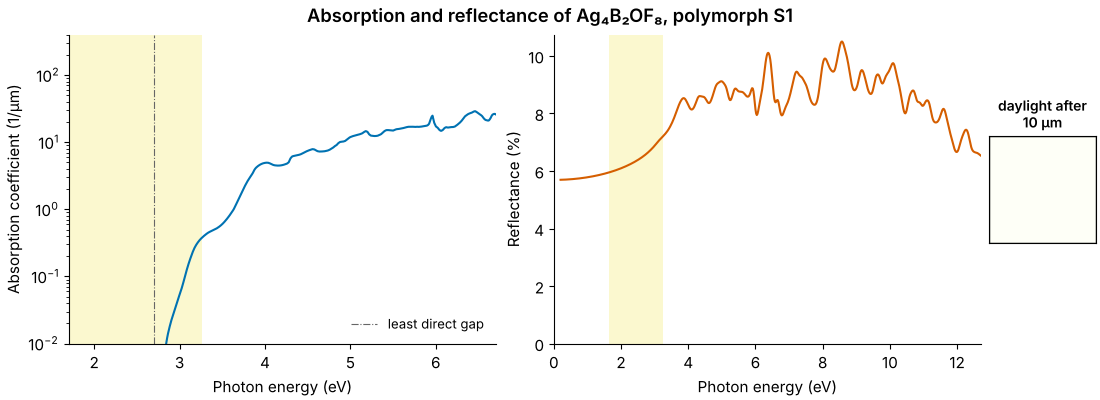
The absorption coefficient of the mean permittivity (left), and the reflectance face on as a mean over polarisations, smoothed by 0.05 eV (middle), moved up by 1.18 eV to HSE06's gap. Yellow marks the visible range. The square is the colour of daylight after 10 µm of the crystal, with no loss to reflection.

Daylight that has passed 10 µm of the crystal has the CIELAB coordinates L* 100, a* -2, b* 4, which is colourless. With no shift it has L* 30, a* 41, b* 52, which is dark orange. Daylight and the eye are the CIE's standards, D65 and the observer of 1931. Excitons, which are left out, absorb below the gap, and so could colour it.

These are the most prominent peaks of the mean ε₂ between bands below 13 eV, after smoothing by 0.1 eV. The shares are those of the transitions within 0.25 eV of each, by the shells on which they start and end.

| Energy (eV) | ε₂ | Largest shares |
| --- | --- | --- |
| 6.44 | 1.35 | Ag d → Ag s 24%, Ag d → F p 17% and Ag d → Ag d 11% |
| 8.64 | 1.84 | Ag d → Ag s 16%, Ag d → F p 13% and Ag d → Ag p 12% |
| 10.08 | 1.85 | Ag d → Ag p 17%, Ag d → F p 14% and F p → Ag s 11% |

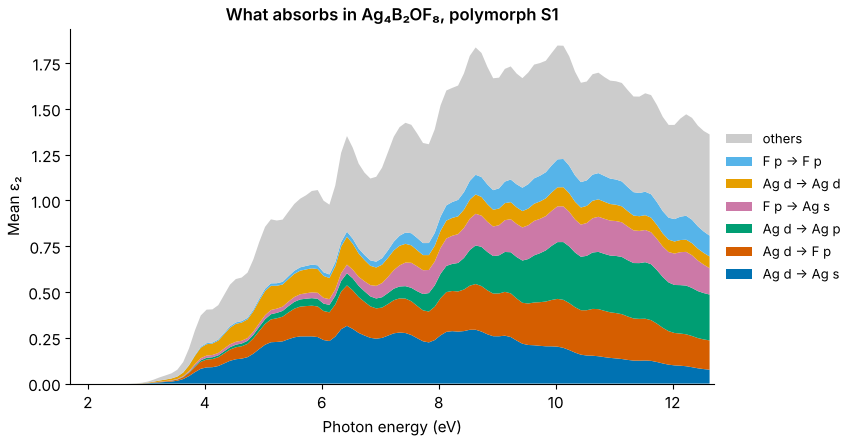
The mean ε₂, moved up by 1.18 eV to HSE06's gap, smoothed by 0.1 eV and split by the shells on which its transitions start and end. The shares are those at the coarser mesh's points, by the states' weights in the atoms' spheres.

#### Energy loss and films

A fast electron loses energy in proportion to −Im(1/ε), which peaks at a plasmon, where ε₁ passes through zero. A peak at which ε₁ stays far from zero comes from transitions between bands, and the main plasmon can lie above the range shown. Local fields, which are left out, move such peaks, and transitions above 30 eV count here only by their static part. The curve is highest near the end of its range, and isn't reliable there, since local fields can damp such a rise strongly and the calculated bands are running out.

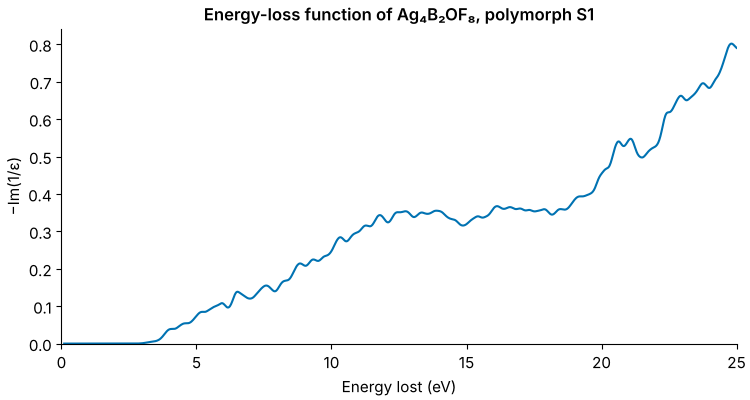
The loss function of the mean permittivity, as fast electrons would see it at small angles, moved up by 1.18 eV to HSE06's gap, smoothed by 0.1 eV.

A free-standing film of thickness d passes the share |(1 − r²) e^(iδ) / (1 − r² e^(2iδ))|² of the light, with r = (√ε − 1)/(√ε + 1) and δ = 2π √ε d/λ. The table gives it in %, for the mean permittivity.

| Wavelength (nm) | 50 nm | 200 nm | 1000 nm |
| --- | --- | --- | --- |
| 193 | 22.7 | 0.3 | 0.0 |
| 248 | 47.5 | 7.9 | 0.0 |
| 355 | 71.9 | 87.2 | 51.1 |
| 405 | 76.3 | 80.9 | 69.4 |
| 486 | 81.3 | 79.7 | 97.7 |
| 589 | 85.7 | 96.0 | 81.1 |
| 656 | 87.8 | 100.0 | 99.6 |
| 1064 | 94.6 | 81.3 | 98.6 |
| 1550 | 97.3 | 80.4 | 97.4 |
| 2500 | 99.0 | 88.0 | 85.5 |

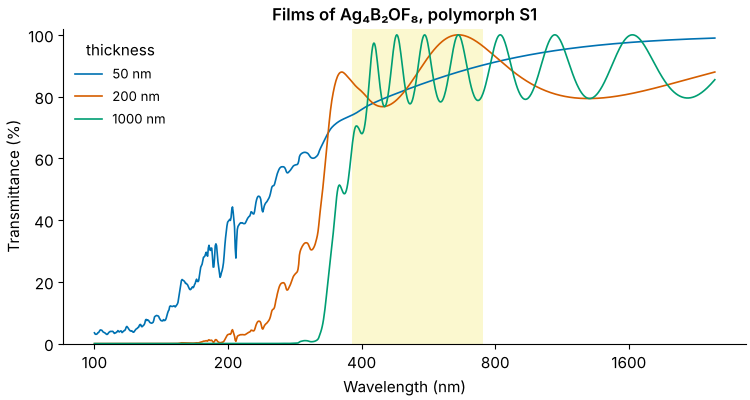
The transmittance of free-standing films of fine grains, with their interference fringes, moved up by 1.18 eV to HSE06's gap. Yellow marks the visible range.

#### Refractive index

Under the gap the principal indices are the roots of the tensor's eigenvalues, and the birefringence is the greatest less the least. The lattice's part, which lowers the index in the infrared, is left out.

| Wavelength (nm) | Least | Middle | Greatest | Mean | Birefringence |
| --- | --- | --- | --- | --- | --- |
| 486 | 1.643 | 1.679 | 1.714 | 1.679 | 0.071 |
| 589 | 1.627 | 1.660 | 1.690 | 1.659 | 0.063 |
| 656 | 1.621 | 1.654 | 1.681 | 1.652 | 0.060 |
| 1064 | 1.607 | 1.638 | 1.661 | 1.635 | 0.055 |
| 1550 | 1.603 | 1.633 | 1.656 | 1.631 | 0.053 |
| 2500 | 1.601 | 1.631 | 1.653 | 1.628 | 0.052 |
| 5000 | 1.599 | 1.629 | 1.651 | 1.627 | 0.052 |

The Abbe number is (n₅₈₉ − 1)/(n₄₈₆ − n₆₅₆) = 0.6589/0.02669 = 25. Infrared phonons and excitons, which are missing, would both lower it.

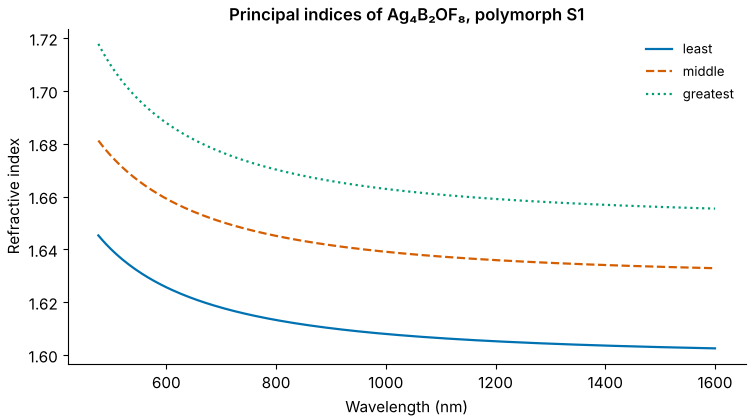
The three principal refractive indices where the crystal doesn't absorb by direct transitions, moved up by 1.18 eV to HSE06's gap. The lattice's part is left out.

Up to 2.03 eV the mean permittivity fits Sellmeier's form n² = 1.9852 + 0.6603 λ²/(λ² − 0.04842), with λ in µm, and misses by 2.2e-05 as a root mean square. From it come the group index, n − λ dn/dλ, and the dispersion of the group velocity, λ³/(2πc²) d²n/dλ². The lattice's part, which turns the dispersion negative in the infrared, is left out.

| Wavelength (nm) | Index | Group index | Dispersion (fs²/mm) |
| --- | --- | --- | --- |
| 656 | 1.652 | 1.709 | 230 |
| 1064 | 1.636 | 1.654 | 112 |
| 1550 | 1.631 | 1.639 | 72 |
| 2500 | 1.628 | 1.631 | 43 |

#### Excitons

The gap is indirect, so this is the exciton between the two band edges, and not the one that light makes directly. The band structure's run gave the edges' curvatures along x, y and z, as inverse masses in units of the free electron's: 0.535, 0.787, 0.000 for holes and 1.459, 1.795, 1.134 for electrons. Their means are 0.441 and 1.463, so the reduced mass is μ = 1/(0.441 + 1.463) = 0.525. With the electronic permittivity ε = 2.65, the hydrogen model binds an exciton by 13.606 eV × μ/ε² = 1021 meV, at a radius of 0.529 Å × ε/μ = 2.7 Å. That radius is under 8 Å, the least at which the model is trusted here, so the number only says that the exciton is tightly bound.

#### As a solar absorber

A film of thickness d with a mirror behind it absorbs the share 1 − exp(−2αd) of each energy in the standard spectrum AM1.5G (ASTM G173, 1000 W/m²), which gives its short-circuit current J. Its dark current is taken as the emission of a perfect absorber with its gap of 2.6851 eV, without spin–orbit coupling, at 300 K: J₀ = 2πq (kT)³ (x² + 2x + 2) exp(−x)/(h³c²) = 2.35e-39 mA/cm², with q the electron's charge and x the gap over kT. So a weak edge lowers the current, and isn't allowed to raise the open-circuit voltage, V = kT ln(J/J₀ + 1)/q. The efficiency is the greatest power on the diode's curve, J × V × the fill factor, over the sunlight's. All the sunlight above the gap would give 4.1 mA/cm² and 9.1%, which is Shockley and Queisser's limit. Defects, reflection and transport are left out.

| Thickness (nm) | J (mA/cm²) | Share of the light above the gap (%) | V (V) | Fill factor | Efficiency (%) |
| --- | --- | --- | --- | --- | --- |
| 50 | 0.11 | 3 | 2.242 | 0.938 | 0.2 |
| 100 | 0.20 | 5 | 2.258 | 0.938 | 0.4 |
| 200 | 0.35 | 8 | 2.272 | 0.938 | 0.7 |
| 500 | 0.66 | 16 | 2.289 | 0.939 | 1.4 |
| 1000 | 0.99 | 24 | 2.299 | 0.939 | 2.1 |
| 2000 | 1.37 | 33 | 2.308 | 0.939 | 3.0 |
| 5000 | 1.85 | 45 | 2.315 | 0.939 | 4.0 |

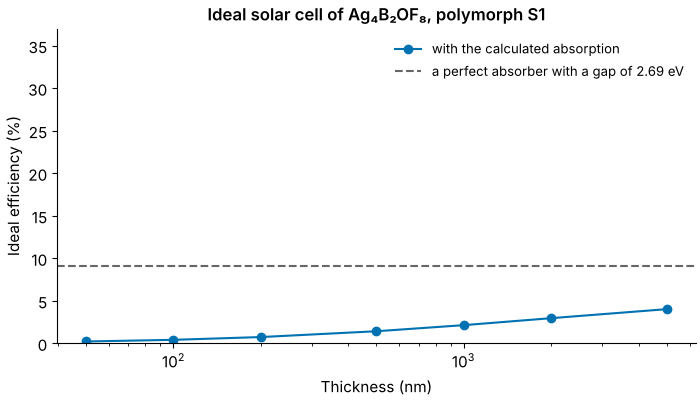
An ideal solar cell's efficiency against the film's thickness, with two passes of the light and a perfect absorber's dark current.

#### Error bars

Each value was found again from the coarser mesh's spectrum, and with the gap raised by its own error bar. Its error bar is the root of the sum of the two changes' squares. That covers the sampling of the Brillouin zone alone. The last column has each value with r²SCAN+rVV10's own gap, and so shows how much it hangs on the functional. Neither covers excitons, local fields or the lattice's motion.

|  | Finer mesh | Coarser mesh | Gap raised by its error bar | ± | With no shift |
| --- | --- | --- | --- | --- | --- |
| Mean electronic permittivity after the shift | 2.645 | 2.650 | 2.645 | 0.005 | 2.873 |
| Least principal permittivity | 2.557 | 2.559 | 2.557 | 0.002 | 2.758 |
| Greatest principal permittivity | 2.725 | 2.735 | 2.725 | 0.010 | 2.979 |
| Mean index at 589 nm | 1.6589 | 1.6605 | 1.6588 | 0.0015 | – |
| Birefringence at 589 nm without local fields | 0.0628 | 0.0659 | 0.0627 | 0.0031 | – |
| Abbe number | 24.7 | 24.7 | 24.7 | 0.0 | – |
| Energy at which absorption first reaches 1 per µm (eV) | 3.633 | 3.568 | 3.634 | 0.064 | 2.518 |
| Absorption 0.5 eV above the least direct gap (1/µm) | 0.31 | 0.21 | 0.31 | 0.10 | 0.19 |
| Absorption 1 eV above the least direct gap (1/µm) | 1.54 | 1.61 | 1.54 | 0.07 | 1.03 |
| Ideal solar efficiency of a 500 nm film (%) | 1.43 | 1.45 | 1.42 | 0.02 | 9.22 |
| Ideal solar efficiency of a 2 µm film (%) | 2.97 | 3.02 | 2.95 | 0.06 | 15.12 |
| Solar limit of a perfect absorber with the same gap (%) | 9.10 | 9.10 | 9.06 | 0.03 | 32.04 |
| Reflectance at 589 nm (%) | 6.14 | 6.16 | 6.14 | 0.02 | 7.75 |

The error bar of HSE06's gaps is the 0.0019 eV between its two meshes, and covers the mesh alone.

#### Limits

The shift rests on HSE06. Another hybrid can give another gap, which the error bars don't cover.

The exciton's radius is too small for the hydrogen model, so its binding is only a rough size.

Local fields differ between the axes, so they can change the birefringence by far more than its error bar here. A self-consistent response to a field includes them, and this spectrum doesn't.



Further known sources of error: the limited number of empty bands.

## Carrier masses of Ag4B2OF8 (S1)

The bands are VASP's, in r²SCAN, with a Hubbard U where the polymorph has one.

The values are those of state S1, which stands for the polymorph.

### The bands

The cell, in Å, is the one relaxed in r²SCAN+rVV10, with 30 atoms. Tensors below are in its Cartesian frame, directions in square brackets are the nearest short multiples of its vectors, within 8°, and k-points are fractions of its reciprocal vectors.

```
    4.3549     0.0000    -0.0322
    0.0000     7.3237     0.0000
   -0.1629     0.0000    11.7447
```

The density was found in r²SCAN without spin–orbit coupling, in VASP, with plane waves to 500 eV on a 6×4×3 mesh. rVV10, which serves the forces, is left out.

VASP printed these iterations, with the energy, its change and the residuals:

```
       N       E                     dE             d eps       ncg     rms          rms(c)
DAV:   1    -0.306069698958E+03   -0.30607E+03   -0.66622E+00 14296   0.146E+01    0.248E+00
DAV:   2    -0.305987659515E+03    0.82039E-01   -0.41097E-01 15008   0.558E+00    0.130E+00
DAV:   3    -0.305986134334E+03    0.15252E-02   -0.10182E-01 15144   0.172E+00    0.660E-01
DAV:   4    -0.305986075633E+03    0.58701E-04   -0.11324E-02 15296   0.812E-01    0.231E-01
DAV:   5    -0.305985122468E+03    0.95317E-03   -0.32121E-03 17016   0.373E-01    0.595E-02
DAV:   6    -0.305985303239E+03   -0.18077E-03   -0.72057E-04 12680   0.182E-01    0.337E-02
DAV:   7    -0.305985226777E+03    0.76462E-04   -0.82061E-05  7736   0.117E-01    0.144E-02
DAV:   8    -0.305985195837E+03    0.30940E-04   -0.94596E-05  7656   0.775E-02    0.107E-02
DAV:   9    -0.305985216908E+03   -0.21071E-04   -0.11221E-04  7304   0.682E-02    0.636E-03
DAV:  10    -0.305985225134E+03   -0.82259E-05   -0.29642E-05  6200   0.416E-02    0.320E-03
DAV:  11    -0.305985223672E+03    0.14616E-05   -0.19465E-05  6120   0.300E-02
   1 F= -.30598522E+03 E0= -.30598522E+03  d E =-.213618E-55
```

Transport needs the bands' slopes within a few kT of each edge, which a uniform mesh smooths over where a valley is narrow. So the levels were found on a 10×6×4 mesh, and its spacing was then halved, up to three times, wherever a band bends sharply near an edge. That gave 164 distinct k-points, 88 of them on the uniform mesh. 10 valence and 2 conduction bands come within 1.2 eV of the edges, and BoltzTraP2 fitted each by a Fourier series that reaches 87 Å in real space. The density, the levels and the fit took 2193 s on 16 CPUs (AMD EPYC).

These are the levels in eV that VASP returned at the 160 k-points that come nearest to either edge, with the nearest first. V1 is the highest valence level and C1 the lowest conduction level.

| k | V3 | V2 | V1 | C1 | C2 |
| --- | --- | --- | --- | --- | --- |
| (0.5, 0, 0.5) | 1.6156 | 1.8032 | 2.3857 | 5.7523 | 6.0044 |
| (0, 0, 0) | 1.6007 | 2.1520 | 2.3627 | 3.9256 | 4.9347 |
| (0.5, 0, 0) | 1.6041 | 1.8092 | 2.3856 | 5.7678 | 5.9717 |
| (0.5, 0, 0.125) | 1.6061 | 1.8083 | 2.3856 | 5.7653 | 5.9766 |
| (0.5, 0, 0.375) | 1.6141 | 1.8040 | 2.3856 | 5.7544 | 5.9997 |
| (0.5, 0, 0.25) | 1.6103 | 1.8061 | 2.3855 | 5.7595 | 5.9883 |
| (0.45, 0, 0.125) | 1.6289 | 1.8019 | 2.3750 | 5.5980 | 6.0527 |
| (0.45, 0, 0.25) | 1.6327 | 1.7994 | 2.3750 | 5.5971 | 6.0600 |
| (0.45, 0, −0.375) | 1.6277 | 1.7995 | 2.3750 | 5.6228 | 6.0062 |
| (0.45, 0, 0) | 1.6244 | 1.8037 | 2.3749 | 5.6058 | 6.0328 |
| (0.45, 0, 0.375) | 1.6339 | 1.7977 | 2.3749 | 5.6033 | 6.0494 |
| (0.45, 0, 0.5) | 1.6318 | 1.7977 | 2.3749 | 5.6139 | 6.0269 |
| (0.45, 0, −0.25) | 1.6236 | 1.8019 | 2.3749 | 5.6240 | 6.0000 |
| (0.45, 0, −0.125) | 1.6222 | 1.8037 | 2.3749 | 5.6166 | 6.0114 |
| (0.5, 0.083, 0) | 1.6228 | 1.8073 | 2.3703 | 5.7948 | 5.9839 |
| (0.5, 0.083, 0.125) | 1.6236 | 1.8064 | 2.3703 | 5.7922 | 5.9890 |
| (0.5, 0.083, 0.25) | 1.6254 | 1.8044 | 2.3702 | 5.7863 | 6.0007 |
| (0.5, 0.083, 0.375) | 1.6272 | 1.8024 | 2.3701 | 5.7810 | 6.0122 |
| (0.5, 0.083, 0.5) | 1.6278 | 1.8016 | 2.3701 | 5.7789 | 6.0169 |
| (0, 0, 0.125) | 1.5995 | 2.1524 | 2.3628 | 3.9445 | 4.8757 |
| (0, 0, 0.5) | 1.5918 | 2.1560 | 2.3641 | 4.1010 | 4.5538 |
| (0, 0, 0.375) | 1.5928 | 2.1555 | 2.3639 | 4.0643 | 4.6136 |
| (0, 0, 0.25) | 1.5962 | 2.1539 | 2.3633 | 3.9966 | 4.7446 |
| (0.45, 0.083, 0) | 1.6391 | 1.8021 | 2.3604 | 5.6283 | 6.0497 |
| (0.45, 0.083, 0.125) | 1.6425 | 1.8004 | 2.3604 | 5.6205 | 6.0695 |
| (0.45, 0.083, 0.25) | 1.6446 | 1.7979 | 2.3604 | 5.6198 | 6.0763 |
| (0.45, 0.083, 0.375) | 1.6445 | 1.7963 | 2.3604 | 5.6263 | 6.0654 |
| (0.45, 0.083, −0.25) | 1.6365 | 1.8003 | 2.3604 | 5.6469 | 6.0163 |
| (0.45, 0.083, −0.125) | 1.6366 | 1.8021 | 2.3604 | 5.6392 | 6.0281 |
| (0.45, 0.083, 0.5) | 1.6420 | 1.7963 | 2.3603 | 5.6370 | 6.0427 |
| (0.45, 0.083, −0.375) | 1.6388 | 1.7980 | 2.3602 | 5.6459 | 6.0221 |
| (0, 0.083, 0.5) | 1.5930 | 2.1507 | 2.3580 | 4.1336 | 4.5816 |
| (0, 0.083, 0.375) | 1.5969 | 2.1501 | 2.3578 | 4.0974 | 4.6404 |
| (0, 0.083, 0.25) | 1.6004 | 2.1488 | 2.3572 | 4.0305 | 4.7689 |
| (0.05, 0, 0) | 1.6040 | 2.1534 | 2.3443 | 3.9542 | 4.9572 |
| (0, 0.083, 0.125) | 1.6015 | 2.1472 | 2.3565 | 3.9788 | 4.8967 |
| (0, 0.083, 0) | 1.6009 | 2.1465 | 2.3563 | 3.9602 | 4.9539 |
| (0.4, 0, 0.25) | 1.6845 | 1.7831 | 2.3460 | 5.3437 | 6.0007 |
| (0.4, 0, 0) | 1.6789 | 1.7889 | 2.3458 | 5.3449 | 5.9877 |
| (0.4, 0, 0.5) | 1.6798 | 1.7827 | 2.3458 | 5.3746 | 5.9081 |
| (0.4, 0, −0.25) | 1.6741 | 1.7883 | 2.3458 | 5.3762 | 5.8984 |
| (0.05, 0, 0.5) | 1.5954 | 2.1572 | 2.3456 | 4.1255 | 4.5823 |
| (0.05, 0, −0.375) | 1.5988 | 2.1564 | 2.3456 | 4.0963 | 4.6288 |
| (0.05, 0, −0.25) | 1.6026 | 2.1549 | 2.3453 | 4.0303 | 4.7535 |
| (0.05, 0, 0.375) | 1.5949 | 2.1569 | 2.3452 | 4.0839 | 4.6529 |
| (0.05, 0, 0.25) | 1.5976 | 2.1556 | 2.3447 | 4.0177 | 4.7860 |
| (0.05, 0, −0.125) | 1.6045 | 2.1536 | 2.3447 | 3.9763 | 4.8864 |
| (0.05, 0, 0.125) | 1.6013 | 2.1541 | 2.3443 | 3.9692 | 4.9117 |
| (0.05, 0.083, −0.375) | 1.5993 | 2.1512 | 2.3402 | 4.1290 | 4.6554 |
| (0, 0.167, 0.5) | 1.5950 | 2.1389 | 2.3401 | 4.2289 | 4.6612 |
| (0.05, 0.083, 0.5) | 1.5989 | 2.1518 | 2.3401 | 4.1578 | 4.6098 |
| (0.05, 0.083, 0.375) | 1.6016 | 2.1514 | 2.3397 | 4.1165 | 4.6794 |
| (0.05, 0.083, −0.25) | 1.6022 | 2.1495 | 2.3397 | 4.0637 | 4.7777 |
| (0, 0.167, 0.25) | 1.6015 | 2.1369 | 2.3390 | 4.1294 | 4.8370 |
| (0.05, 0.083, 0.25) | 1.6051 | 2.1502 | 2.3390 | 4.0511 | 4.8100 |
| (0.05, 0.083, −0.125) | 1.6054 | 2.1482 | 2.3390 | 4.0103 | 4.9075 |
| (0.05, 0.083, 0) | 1.6076 | 2.1478 | 2.3386 | 3.9883 | 4.9764 |
| (0.05, 0.083, 0.125) | 1.6076 | 2.1486 | 2.3386 | 4.0032 | 4.9325 |
| (0, 0.167, 0.125) | 1.6009 | 2.1355 | 2.3381 | 4.0794 | 4.9543 |
| (0, 0.167, 0) | 1.5988 | 2.1349 | 2.3377 | 4.0612 | 5.0056 |
| (0.5, 0.167, 0) | 1.6453 | 1.8070 | 2.3275 | 5.8730 | 6.0205 |
| (0.5, 0.167, 0.25) | 1.6455 | 1.8046 | 2.3271 | 5.8637 | 6.0378 |
| (0.5, 0.167, 0.5) | 1.6454 | 1.8024 | 2.3268 | 5.8558 | 6.0539 |
| (0.05, 0.167, −0.125) | 1.6039 | 2.1362 | 2.3224 | 4.1097 | 4.9651 |
| (0.05, 0.167, 0) | 1.6090 | 2.1357 | 2.3218 | 4.0883 | 5.0275 |
| (0, 0.25, 0.125) | 1.5937 | 2.1274 | 2.3090 | 4.2380 | 5.0284 |
| (0, 0.25, 0) | 1.5902 | 2.1268 | 2.3086 | 4.2209 | 5.0680 |
| (0.4, 0.167, 0.25) | 1.6923 | 1.7933 | 2.2968 | 5.4302 | 6.0570 |
| (0.4, 0.167, 0) | 1.6904 | 1.7980 | 2.2967 | 5.4304 | 6.0474 |
| (0.4, 0.167, 0.5) | 1.6865 | 1.7923 | 2.2965 | 5.4613 | 5.9696 |
| (0.4, 0.167, −0.25) | 1.6844 | 1.7971 | 2.2963 | 5.4617 | 5.9626 |
| (0.05, 0.25, −0.125) | 1.5965 | 2.1276 | 2.2958 | 4.2667 | 5.0398 |
| (0.05, 0.25, 0) | 1.6032 | 2.1268 | 2.2949 | 4.2461 | 5.0890 |
| (0.1, 0, −0.375) | 1.6127 | 2.1609 | 2.2924 | 4.1774 | 4.6981 |
| (0.1, 0, −0.25) | 1.6161 | 2.1594 | 2.2923 | 4.1162 | 4.8127 |
| (0.1, 0, 0.5) | 1.6083 | 2.1617 | 2.2921 | 4.1983 | 4.6661 |
| (0.1, 0, −0.125) | 1.6169 | 2.1584 | 2.2919 | 4.0626 | 4.9439 |
| (0.1, 0, 0.375) | 1.6058 | 2.1617 | 2.2915 | 4.1546 | 4.7437 |
| (0.1, 0, 0) | 1.6145 | 2.1582 | 2.2913 | 4.0382 | 5.0238 |
| (0.1, 0, 0.25) | 1.6068 | 2.1606 | 2.2911 | 4.0926 | 4.8751 |
| (0.1, 0, 0.125) | 1.6104 | 2.1592 | 2.2910 | 4.0493 | 4.9926 |
| (0.1, 0.083, −0.375) | 1.6134 | 2.1548 | 2.2889 | 4.2090 | 4.7239 |
| (0.1, 0.083, −0.25) | 1.6167 | 2.1533 | 2.2888 | 4.1485 | 4.8363 |
| (0.1, 0.083, −0.125) | 1.6190 | 2.1522 | 2.2883 | 4.0954 | 4.9645 |
| (0.1, 0.083, 0.375) | 1.6113 | 2.1554 | 2.2880 | 4.1861 | 4.7693 |
| (0.1, 0.083, 0) | 1.6192 | 2.1520 | 2.2877 | 4.0713 | 5.0425 |
| (0.1, 0.083, 0.25) | 1.6140 | 2.1543 | 2.2875 | 4.1249 | 4.8982 |
| (0.1, 0.083, 0.125) | 1.6172 | 2.1530 | 2.2874 | 4.0821 | 5.0126 |
| (0.1, 0.167, −0.25) | 1.6146 | 2.1397 | 2.2778 | 4.2431 | 4.9027 |
| (0.1, 0.167, 0.5) | 1.6133 | 2.1414 | 2.2777 | 4.3205 | 4.7693 |
| (0.1, 0.167, 0) | 1.6226 | 2.1380 | 2.2762 | 4.1679 | 5.0921 |
| (0.1, 0.167, 0.25) | 1.6210 | 2.1399 | 2.2762 | 4.2194 | 4.9625 |
| (0, 0.333, 0.5) | 1.5775 | 2.1357 | 2.2750 | 4.5691 | 4.9103 |
| (0, 0.333, 0.25) | 1.5829 | 2.1337 | 2.2731 | 4.4844 | 5.0185 |
| (0, 0.333, 0) | 1.5785 | 2.1317 | 2.2712 | 4.4254 | 5.0978 |
| (0.3, 0, 0.25) | 1.7180 | 1.8732 | 2.2606 | 4.8257 | 5.5936 |
| (0.3, 0, 0.5) | 1.7206 | 1.8705 | 2.2603 | 4.8844 | 5.4313 |
| (0.3, 0, 0) | 1.7228 | 1.8767 | 2.2595 | 4.8108 | 5.6391 |
| (0.3, 0, −0.25) | 1.7252 | 1.8742 | 2.2594 | 4.8645 | 5.4714 |
| (0.1, 0.333, 0.5) | 1.5945 | 2.1303 | 2.2329 | 4.6479 | 5.0044 |
| (0.1, 0.333, −0.25) | 1.5937 | 2.1296 | 2.2324 | 4.5841 | 5.0823 |
| (0.3, 0.167, 0.5) | 1.6949 | 1.8912 | 2.2316 | 4.9796 | 5.5064 |
| (0.3, 0.167, 0.25) | 1.6949 | 1.8940 | 2.2315 | 4.9229 | 5.6545 |
| (0.3, 0.167, −0.25) | 1.6991 | 1.8953 | 2.2308 | 4.9602 | 5.5428 |
| (0.3, 0.167, 0) | 1.6994 | 1.8978 | 2.2306 | 4.9082 | 5.6934 |
| (0.1, 0.333, 0.25) | 1.6057 | 2.1273 | 2.2302 | 4.5608 | 5.1219 |
| (0.1, 0.333, 0) | 1.6048 | 2.1266 | 2.2297 | 4.5176 | 5.1763 |
| (0.15, 0.083, −0.375) | 1.6334 | 2.1600 | 2.2128 | 4.3331 | 4.8431 |
| (0.15, 0.083, −0.25) | 1.6364 | 2.1590 | 2.2128 | 4.2800 | 4.9425 |
| (0.15, 0.083, −0.125) | 1.6373 | 2.1583 | 2.2124 | 4.2296 | 5.0655 |
| (0.15, 0.083, 0) | 1.6356 | 2.1583 | 2.2117 | 4.2044 | 5.1492 |
| (0.15, 0.083, 0.25) | 1.6287 | 2.1599 | 2.2113 | 4.2482 | 5.0290 |
| (0.15, 0.083, 0.125) | 1.6321 | 2.1591 | 2.2112 | 4.2113 | 5.1329 |
| (0.15, 0, −0.25) | 1.6369 | 2.1697 | 2.2098 | 4.2494 | 4.9197 |
| (0.15, 0, −0.125) | 1.6364 | 2.1690 | 2.2096 | 4.1985 | 5.0454 |
| (0.15, 0, −0.375) | 1.6341 | 2.1711 | 2.2095 | 4.3032 | 4.8182 |
| (0.15, 0, 0) | 1.6329 | 2.1691 | 2.2090 | 4.1731 | 5.1314 |
| (0.15, 0, 0.125) | 1.6281 | 2.1701 | 2.2083 | 4.1802 | 5.1140 |
| (0.15, 0, 0.25) | 1.6246 | 2.1712 | 2.2080 | 4.2176 | 5.0070 |
| (0, 0.5, 0.5) | 1.5632 | 2.1926 | 2.1926 | 4.9417 | 4.9417 |
| (0.2, 0, 0.5) | 1.6564 | 2.1037 | 2.1909 | 4.4732 | 4.9780 |
| (0.2, 0, 0.25) | 1.6512 | 2.1034 | 2.1906 | 4.3865 | 5.1760 |
| (0, 0.5, 0.25) | 1.5659 | 2.1902 | 2.1902 | 4.9065 | 4.9065 |
| (0.2, 0, −0.25) | 1.6639 | 2.1057 | 2.1890 | 4.4234 | 5.0700 |
| (0.2, 0, 0) | 1.6589 | 2.1053 | 2.1887 | 4.3521 | 5.2748 |
| (0, 0.5, 0) | 1.5691 | 2.1878 | 2.1878 | 4.8751 | 4.8751 |
| (0.2, 0.167, 0.5) | 1.6462 | 2.0884 | 2.1859 | 4.5823 | 5.0699 |
| (0.5, 0.333, 0) | 1.6253 | 1.8706 | 2.1847 | 6.1449 | 6.1584 |
| (0.2, 0.167, 0.25) | 1.6484 | 2.0882 | 2.1845 | 4.4992 | 5.2518 |
| (0.2, 0.167, −0.25) | 1.6524 | 2.0903 | 2.1844 | 4.5357 | 5.1524 |
| (0.5, 0.333, 0.25) | 1.6199 | 1.8704 | 2.1841 | 6.1284 | 6.1784 |
| (0.5, 0.333, 0.5) | 1.6132 | 1.8702 | 2.1835 | 6.1212 | 6.1885 |
| (0.2, 0.167, 0) | 1.6543 | 2.0901 | 2.1830 | 4.4668 | 5.3362 |
| (0.4, 0.333, 0) | 1.6376 | 1.8855 | 2.1747 | 5.6610 | 6.1238 |
| (0.4, 0.333, 0.25) | 1.6304 | 1.8842 | 2.1747 | 5.6626 | 6.1248 |
| (0.4, 0.333, −0.25) | 1.6324 | 1.8846 | 2.1744 | 5.6910 | 6.0744 |
| (0.4, 0.333, 0.5) | 1.6238 | 1.8834 | 2.1743 | 5.6929 | 6.0751 |
| (0.1, 0.5, 0.5) | 1.5662 | 2.1711 | 2.1711 | 5.0141 | 5.0141 |
| (0.1, 0.5, −0.25) | 1.5720 | 2.1705 | 2.1705 | 4.9875 | 4.9875 |
| (0.1, 0.5, 0.25) | 1.5703 | 2.1678 | 2.1678 | 4.9772 | 4.9772 |
| (0.1, 0.5, 0) | 1.5758 | 2.1670 | 2.1670 | 4.9535 | 4.9535 |
| (0.2, 0.333, 0.5) | 1.6094 | 2.0847 | 2.1604 | 4.8785 | 5.2659 |
| (0.2, 0.333, −0.25) | 1.6172 | 2.0864 | 2.1597 | 4.8407 | 5.3093 |
| (0.3, 0.333, 0.5) | 1.6260 | 1.9608 | 2.1580 | 5.2394 | 5.6479 |
| (0.2, 0.333, 0.25) | 1.6208 | 2.0829 | 2.1576 | 4.8066 | 5.3704 |
| (0.3, 0.333, −0.25) | 1.6362 | 1.9636 | 2.1576 | 5.2223 | 5.6654 |
| (0.2, 0.333, 0) | 1.6260 | 2.0847 | 2.1569 | 4.7798 | 5.4008 |
| (0.3, 0.333, 0.25) | 1.6318 | 1.9615 | 2.1567 | 5.1891 | 5.7267 |
| (0.3, 0.333, 0) | 1.6405 | 1.9642 | 2.1563 | 5.1760 | 5.7392 |
| (0.2, 0.5, −0.25) | 1.5805 | 2.1186 | 2.1186 | 5.2089 | 5.2089 |
| (0.2, 0.5, 0.5) | 1.5709 | 2.1180 | 2.1180 | 5.2257 | 5.2257 |
| (0.2, 0.5, 0) | 1.5852 | 2.1155 | 2.1155 | 5.1792 | 5.1792 |
| (0.2, 0.5, 0.25) | 1.5773 | 2.1148 | 2.1148 | 5.1943 | 5.1943 |
| (0.3, 0.5, −0.25) | 1.5798 | 2.0611 | 2.0611 | 5.5484 | 5.5484 |
| (0.3, 0.5, 0.5) | 1.5642 | 2.0603 | 2.0603 | 5.5574 | 5.5574 |
| (0.3, 0.5, 0) | 1.5813 | 2.0598 | 2.0598 | 5.5264 | 5.5264 |
| (0.3, 0.5, 0.25) | 1.5678 | 2.0590 | 2.0590 | 5.5347 | 5.5347 |
| (0.4, 0.5, 0) | 1.5607 | 2.0256 | 2.0256 | 5.9585 | 5.9585 |
| (0.4, 0.5, 0.25) | 1.5440 | 2.0254 | 2.0254 | 5.9604 | 5.9604 |
| (0.4, 0.5, −0.25) | 1.5595 | 2.0253 | 2.0253 | 5.9728 | 5.9728 |

BoltzTraP2 returned 2.3856 eV for the valence band's top and 3.9256 eV for the conduction band's bottom. Their difference is a gap of 1.540 eV, against 1.503 eV in the run that relaxed the cell, which had rVV10 and other settings. A semilocal gap is too narrow, and a hybrid functional widens it by mixing in exact exchange. In separate runs in our DFT code, the dielectric-dependent hybrid of r²SCAN made this state's gap 2.955 eV wider than r²SCAN did, so for transport the two sides were moved that much further apart. That matters only for carriers that heat excites across it, and leaves the masses as they are.

A series can swing between its points, so 36 further k-points beside the edges were calculated and kept out of the fit:

| k | V1 calculated | V1 fitted | C1 calculated | C1 fitted |
| --- | --- | --- | --- | --- |
| (0.003, −0.012, −0.011) | 2.3624 | 2.3625 | 3.9266 | 3.9266 |
| (−0.016, −0.009, 0.028) | 2.3608 | 2.3606 | 3.9301 | 3.9301 |
| (−0.01, 0.032, −0.071) | 2.3610 | 2.3609 | 3.9374 | 3.9376 |
| (−0.041, 0.059, 0.057) | 2.3475 | 2.3471 | 3.9671 | 3.9673 |
| (0.003, −0.012, 0.239) | 2.3630 | 2.3630 | 3.9916 | 3.9915 |
| (−0.016, −0.009, 0.278) | 2.3617 | 2.3614 | 4.0168 | 4.0168 |
| (−0.01, 0.032, 0.179) | 2.3614 | 2.3613 | 3.9707 | 3.9707 |
| (−0.041, 0.059, 0.307) | 2.3486 | 2.3483 | 4.0675 | 4.0673 |
| (0.003, −0.012, 0.489) | 2.3639 | 2.3639 | 4.1014 | 4.1014 |
| (−0.016, −0.009, −0.472) | 2.3622 | 2.3621 | 4.1010 | 4.1010 |
| (−0.01, 0.032, 0.429) | 2.3625 | 2.3624 | 4.0946 | 4.0943 |
| (−0.041, 0.059, −0.443) | 2.3487 | 2.3486 | 4.1223 | 4.1222 |
| (0.003, 0.155, −0.011) | 2.3410 | 2.3411 | 4.0433 | 4.0427 |
| (−0.016, 0.158, 0.028) | 2.3386 | 2.3386 | 4.0517 | 4.0512 |
| (−0.01, 0.199, −0.071) | 2.3272 | 2.3269 | 4.1222 | 4.1241 |
| (−0.041, 0.226, 0.057) | 2.3087 | 2.3080 | 4.1909 | 4.1938 |
| (0.103, −0.012, −0.011) | 2.2872 | 2.2866 | 4.0462 | 4.0461 |
| (0.084, −0.009, 0.028) | 2.3113 | 2.3131 | 4.0061 | 4.0060 |
| (0.09, 0.032, −0.071) | 2.3038 | 2.3051 | 4.0320 | 4.0319 |
| (0.059, 0.059, 0.057) | 2.3343 | 2.3349 | 3.9844 | 3.9843 |
| (0.103, −0.012, 0.239) | 2.2869 | 2.2863 | 4.0945 | 4.0944 |
| (0.084, −0.009, 0.278) | 2.3114 | 2.3132 | 4.0775 | 4.0773 |
| (0.09, 0.032, 0.179) | 2.3033 | 2.3047 | 4.0502 | 4.0501 |
| (0.059, 0.059, 0.307) | 2.3349 | 2.3355 | 4.0731 | 4.0726 |
| (−0.497, −0.012, −0.011) | 2.3853 | 2.3853 | 5.7674 | 5.7676 |
| (0.484, −0.009, 0.028) | 2.3843 | 2.3844 | 5.7437 | 5.7475 |
| (0.49, 0.032, −0.071) | 2.3828 | 2.3830 | 5.7641 | 5.7647 |
| (0.459, 0.059, 0.057) | 2.3710 | 2.3712 | 5.6560 | 5.6583 |
| (−0.497, −0.012, 0.239) | 2.3851 | 2.3852 | 5.7614 | 5.7609 |
| (0.484, −0.009, 0.278) | 2.3842 | 2.3843 | 5.7319 | 5.7360 |
| (0.49, 0.032, 0.179) | 2.3828 | 2.3830 | 5.7539 | 5.7569 |
| (0.459, 0.059, 0.307) | 2.3710 | 2.3712 | 5.6514 | 5.6532 |
| (−0.497, −0.012, 0.489) | 2.3853 | 2.3854 | 5.7524 | 5.7524 |
| (0.484, −0.009, −0.472) | 2.3844 | 2.3844 | 5.7360 | 5.7373 |
| (0.49, 0.032, 0.429) | 2.3829 | 2.3830 | 5.7477 | 5.7491 |
| (0.459, 0.059, −0.443) | 2.3709 | 2.3711 | 5.6684 | 5.6691 |

Over all the bands, weighted by how near each level is to its edge, the root mean square miss is 0.5 meV. The series doesn't overshoot the calculated edges.

### Valleys and band edges

A valley is a minimum of a band's distance from the gap. Minima with a barrier of under 15 meV between them count as one valley, which is placed at a point of symmetry if it holds one, and its depth is that of its lowest point. These lie within 0.3 eV of their edge. Copies are those that symmetry makes, less any that are joined in that way, and more copies or bands hold more carriers at the same energy.

| Carriers | k | Depth (eV) | Copies | Bands |
| --- | --- | --- | --- | --- |
| holes | (0.5, 0, 0.5) | 0.000 | 1 | 1 |
| holes | (0, 0, 0.5) | 0.022 | 1 | 1 |
| holes | (0.143, 0, 0.222) | 0.212 | 2 | 1 |
| electrons | (0, 0, 0) | 0.000 | 1 | 1 |

The highest valence band is 0.37 eV wide among the calculated points, and the lowest conduction band 2.39 eV.

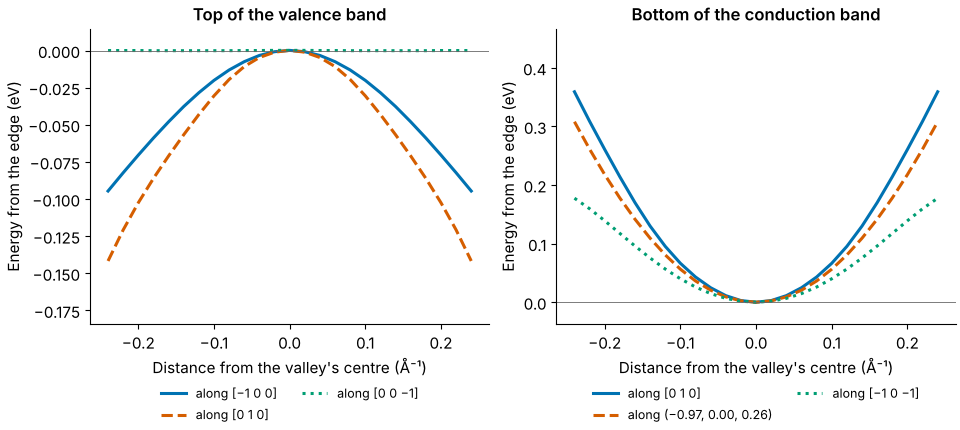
The interpolated bands of Ag4B2OF8 (S1) near each edge, in r²SCAN, along the three principal axes of that side's conductivity. Thick lines are the band at the edge, and thin ones any of the next three that come into view. The two panels have their own scales.

The band at the holes' edge, in eV from that edge, through k = (0.5, 0, 0.5):

| Distance (Å⁻¹) | Along [−1 0 0] | Along [0 1 0] | Along [0 0 −1] |
| --- | --- | --- | --- |
| −0.24 | −0.0946 | −0.1417 | 0.0000 |
| −0.22 | −0.0823 | −0.1208 | 0.0000 |
| −0.20 | −0.0704 | −0.1025 | 0.0000 |
| −0.18 | −0.0589 | −0.0861 | −0.0001 |
| −0.16 | −0.0480 | −0.0710 | −0.0001 |
| −0.14 | −0.0377 | −0.0567 | −0.0001 |
| −0.12 | −0.0284 | −0.0431 | −0.0001 |
| −0.10 | −0.0201 | −0.0305 | −0.0001 |
| −0.08 | −0.0131 | −0.0195 | −0.0001 |
| −0.06 | −0.0075 | −0.0108 | 0.0000 |
| −0.04 | −0.0033 | −0.0047 | 0.0000 |
| −0.02 | −0.0008 | −0.0011 | 0.0001 |
| 0.00 | 0.0001 | 0.0001 | 0.0001 |
| 0.02 | −0.0008 | −0.0011 | 0.0001 |
| 0.04 | −0.0033 | −0.0047 | 0.0000 |
| 0.06 | −0.0075 | −0.0108 | 0.0000 |
| 0.08 | −0.0131 | −0.0195 | −0.0001 |
| 0.10 | −0.0201 | −0.0305 | −0.0001 |
| 0.12 | −0.0284 | −0.0431 | −0.0001 |
| 0.14 | −0.0377 | −0.0567 | −0.0001 |
| 0.16 | −0.0480 | −0.0710 | −0.0001 |
| 0.18 | −0.0589 | −0.0861 | −0.0001 |
| 0.20 | −0.0704 | −0.1025 | 0.0000 |
| 0.22 | −0.0823 | −0.1208 | 0.0000 |
| 0.24 | −0.0946 | −0.1417 | 0.0000 |

Its rise is its mean move away from the gap at ±0.04 Å⁻¹, and a parabola has m/mₑ = 3.81 eV Å² × k² over that rise. These masses are the fitted series' at this one point, and the next section's average over all the warm carriers.

| Along | Rise (meV) | Mass (mₑ) |
| --- | --- | --- |
| [−1 0 0] | 3.40 | 1.8 |
| [0 1 0] | 4.80 | 1.3 |
| [0 0 −1] | 0.10 | flat |

The band at the electrons' edge, in eV from that edge, through k = (0, 0, 0):

| Distance (Å⁻¹) | Along [0 1 0] | Along (−0.97, 0.00, 0.26) | Along [−1 0 −1] |
| --- | --- | --- | --- |
| −0.24 | 0.3591 | 0.3080 | 0.1775 |
| −0.22 | 0.3087 | 0.2612 | 0.1595 |
| −0.20 | 0.2606 | 0.2177 | 0.1390 |
| −0.18 | 0.2140 | 0.1778 | 0.1174 |
| −0.16 | 0.1699 | 0.1416 | 0.0959 |
| −0.14 | 0.1299 | 0.1092 | 0.0754 |
| −0.12 | 0.0953 | 0.0807 | 0.0566 |
| −0.10 | 0.0664 | 0.0563 | 0.0400 |
| −0.08 | 0.0430 | 0.0362 | 0.0259 |
| −0.06 | 0.0247 | 0.0205 | 0.0147 |
| −0.04 | 0.0112 | 0.0091 | 0.0066 |
| −0.02 | 0.0028 | 0.0023 | 0.0017 |
| 0.00 | 0.0000 | 0.0000 | 0.0000 |
| 0.02 | 0.0028 | 0.0023 | 0.0017 |
| 0.04 | 0.0112 | 0.0091 | 0.0066 |
| 0.06 | 0.0247 | 0.0205 | 0.0147 |
| 0.08 | 0.0430 | 0.0362 | 0.0259 |
| 0.10 | 0.0664 | 0.0563 | 0.0400 |
| 0.12 | 0.0953 | 0.0807 | 0.0566 |
| 0.14 | 0.1299 | 0.1092 | 0.0754 |
| 0.16 | 0.1699 | 0.1416 | 0.0959 |
| 0.18 | 0.2140 | 0.1778 | 0.1174 |
| 0.20 | 0.2606 | 0.2177 | 0.1390 |
| 0.22 | 0.3087 | 0.2612 | 0.1595 |
| 0.24 | 0.3591 | 0.3080 | 0.1775 |

Its rises and masses are found in the same way.

| Along | Rise (meV) | Mass (mₑ) |
| --- | --- | --- |
| [0 1 0] | 11.20 | 0.54 |
| (−0.97, 0.00, 0.26) | 9.10 | 0.67 |
| [−1 0 −1] | 6.60 | 0.92 |

### Effective masses

The mass that counts for conduction averages over every valley and band that the carriers occupy. With one time τ between collisions, σ = ne²τ/m, so the calculated σ/τ and n give the tensor 1/m without any knowledge of τ.

For holes at 300 K, BoltzTraP2 returned these densities and conductivities, with σ/τ in 10¹⁶ S/(m s):

| Fermi level into the band (eV) | Holes per cm³ | xx | xy | xz | yy | yz | zz |
| --- | --- | --- | --- | --- | --- | --- | --- |
| −0.250 | 1.46×10¹⁶ | 0.0229 | 0.0000 | −0.0002 | 0.0222 | 0.0000 | 0.0000 |
| −0.230 | 3.16×10¹⁶ | 0.0496 | 0.0000 | −0.0004 | 0.0480 | 0.0000 | 0.0000 |
| −0.210 | 6.85×10¹⁶ | 0.1076 | 0.0000 | −0.0008 | 0.1041 | 0.0000 | 0.0001 |
| −0.190 | 1.48×10¹⁷ | 0.2332 | 0.0000 | −0.0017 | 0.2257 | 0.0000 | 0.0001 |
| −0.170 | 3.22×10¹⁷ | 0.5053 | 0.0000 | −0.0038 | 0.4891 | 0.0000 | 0.0003 |
| −0.150 | 6.97×10¹⁷ | 1.0947 | 0.0000 | −0.0082 | 1.0593 | 0.0000 | 0.0006 |
| −0.130 | 1.51×10¹⁸ | 2.3697 | 0.0000 | −0.0177 | 2.2924 | 0.0000 | 0.0014 |
| −0.110 | 3.26×10¹⁸ | 5.1217 | 0.0000 | −0.0383 | 4.9513 | 0.0000 | 0.0030 |
| −0.090 | 7.02×10¹⁸ | 11.0328 | 0.0000 | −0.0825 | 10.6503 | 0.0000 | 0.0066 |
| −0.070 | 1.50×10¹⁹ | 23.5996 | 0.0000 | −0.1766 | 22.7115 | 0.0000 | 0.0141 |
| −0.050 | 3.17×10¹⁹ | 49.7604 | 0.0000 | −0.3723 | 47.5868 | 0.0000 | 0.0300 |
| −0.030 | 6.50×10¹⁹ | 102.0570 | 0.0000 | −0.7637 | 96.4159 | 0.0000 | 0.0629 |

Between those rows, the 1.0×10¹⁷ holes per cm³ of a net doping of 10¹⁷ have this σ/τ, in the same unit:

```
    0.1571     0.0000    -0.0012
    0.0000     0.1520     0.0000
   -0.0012     0.0000     0.0001
```

Dividing by ne²/mₑ = 0.2818, also in that unit, gives 1/m in 1/mₑ:

```
    0.557     0.000    -0.004
    0.000     0.540     0.000
   -0.004     0.000     0.000
```

Its principal masses are 1.8 along [1 0 0], 1.9 along [0 1 0] and over 30 along [0 0 1]. The conductivity mass of grains side by side is their harmonic mean, 2.73 mₑ. The Fermi level lies 0.200 eV from the edge, inside the gap, where one parabolic band of free electrons would hold 1.09×10¹⁶ per cm³. The density-of-states mass is therefore (1.00×10¹⁷/1.09×10¹⁶)^(2/3) = 4.39 mₑ.

With four different tenths of the k-points left out of the fit, though never the two at the edges, the conductivity mass is 2.762, 2.735, 2.735 and 2.742. Its largest change, 0.028 mₑ, is taken as the error from the sampling.

For electrons at 300 K, BoltzTraP2 returned these densities and conductivities, with σ/τ in 10¹⁶ S/(m s):

| Fermi level into the band (eV) | Electrons per cm³ | xx | xy | xz | yy | yz | zz |
| --- | --- | --- | --- | --- | --- | --- | --- |
| −0.180 | 1.45×10¹⁶ | 0.0575 | 0.0000 | −0.0048 | 0.0708 | 0.0000 | 0.0412 |
| −0.160 | 3.13×10¹⁶ | 0.1246 | 0.0000 | −0.0103 | 0.1534 | 0.0000 | 0.0892 |
| −0.140 | 6.79×10¹⁶ | 0.2700 | 0.0000 | −0.0224 | 0.3321 | 0.0000 | 0.1932 |
| −0.120 | 1.47×10¹⁷ | 0.5841 | 0.0000 | −0.0484 | 0.7187 | 0.0000 | 0.4179 |
| −0.100 | 3.17×10¹⁷ | 1.2613 | 0.0000 | −0.1045 | 1.5518 | 0.0000 | 0.9021 |
| −0.080 | 6.82×10¹⁷ | 2.7113 | 0.0000 | −0.2245 | 3.3358 | 0.0000 | 1.9385 |
| −0.060 | 1.45×10¹⁸ | 5.7751 | 0.0000 | −0.4778 | 7.1050 | 0.0000 | 4.1251 |
| −0.040 | 3.04×10¹⁸ | 12.0761 | 0.0000 | −0.9972 | 14.8565 | 0.0000 | 8.6097 |
| −0.020 | 6.15×10¹⁸ | 24.4076 | 0.0000 | −2.0081 | 30.0257 | 0.0000 | 17.3362 |
| 0.000 | 1.18×10¹⁹ | 46.6834 | 0.0000 | −3.8150 | 57.4325 | 0.0000 | 32.9295 |
| +0.020 | 2.10×10¹⁹ | 82.8539 | 0.0000 | −6.6958 | 101.9780 | 0.0000 | 57.7667 |
| +0.040 | 3.43×10¹⁹ | 135.2950 | 0.0000 | −10.7520 | 166.7360 | 0.0000 | 92.6586 |
| +0.060 | 5.21×10¹⁹ | 204.2790 | 0.0000 | −15.8599 | 252.3550 | 0.0000 | 136.3870 |
| +0.080 | 7.40×10¹⁹ | 288.7970 | 0.0000 | −21.7445 | 357.9620 | 0.0000 | 186.2640 |

Between those rows, the 1.0×10¹⁷ electrons per cm³ of a net doping of 10¹⁷ have this σ/τ, in the same unit:

```
    0.3976     0.0000    -0.0329
    0.0000     0.4892     0.0000
   -0.0329     0.0000     0.2845
```

Dividing by ne²/mₑ = 0.2818, also in that unit, gives 1/m in 1/mₑ:

```
    1.411     0.000    -0.117
    0.000     1.736     0.000
   -0.117     0.000     1.010
```

Its principal masses are 0.58 along [0 1 0], 0.69 along (0.97, 0.00, −0.26) and 1.0 along [1 0 1]. The conductivity mass of grains side by side is their harmonic mean, 0.722 mₑ. The Fermi level lies 0.130 eV from the edge, inside the gap, where one parabolic band of free electrons would hold 1.64×10¹⁷ per cm³. The density-of-states mass is therefore (1.00×10¹⁷/1.64×10¹⁷)^(2/3) = 0.719 mₑ.

With four different tenths of the k-points left out of the fit, though never the two at the edges, the conductivity mass is 0.7218, 0.7204, 0.7213 and 0.7206. Its largest change, 0.0013 mₑ, is taken as the error from the sampling. BoltzTraP2's four fits and sums, for both carriers, took 22 s on 4 CPUs (Intel Xeon).

Hotter carriers reach further from the edge, where a band is no longer a parabola and other valleys begin:

| Carriers | T (K) | Lightest | Middle | Heaviest | Conductivity mass | Density-of-states mass |
| --- | --- | --- | --- | --- | --- | --- |
| holes | 300 | 1.79 | 1.85 | over 30 | 2.73 | 4.39 |
| holes | 600 | 2.30 | 2.42 | over 30 | 3.53 | 4.27 |
| holes | 900 | 3.01 | 3.08 | over 30 | 4.57 | 4.21 |
| electrons | 300 | 0.576 | 0.693 | 1.02 | 0.722 | 0.719 |
| electrons | 600 | 0.590 | 0.721 | 1.25 | 0.773 | 0.743 |
| electrons | 900 | 0.609 | 0.746 | 1.60 | 0.832 | 0.759 |

### The undoped crystal

A band holds carriers as N = 2(m kT/2πħ²)^(3/2) levels at its edge would, with m the density-of-states mass above. Heat then excites nᵢ = √(N_c N_v) exp(−E_g/2kT) of each kind. The gap is 1.540 + 2.955 = 4.495 eV, with the correction from the dielectric-dependent hybrid of r²SCAN, and is kept at its value for atoms at rest. Hybrids differ in how much exact exchange they mix in, and so in the gap. In the calculation of this polymorph's optics, HSE06 widens it by 2.685 − 1.504 = 1.181 eV. That would multiply nᵢ at 300 K by exp((2.955 − 1.181) eV/2kT), which is about 8.0×10¹⁴, and shows how uncertain nᵢ is.

| T (K) | N_c (per cm³) | N_v (per cm³) | E_g/2kT | nᵢ (per cm³) | Fermi level above the valence top (eV) |
| --- | --- | --- | --- | --- | --- |
| 300 | 1.53×10¹⁹ | 2.31×10²⁰ | 86.94 | 1.04×10⁻¹⁸ | 2.283 |
| 600 | 4.54×10¹⁹ | 6.25×10²⁰ | 43.47 | 22.3 | 2.315 |
| 900 | 8.62×10¹⁹ | 1.13×10²¹ | 28.98 | 8.09×10⁷ | 2.347 |

### The Hall effect

With one kind of carrier alone, a Hall measurement gives n/r in place of the carriers' density n. With one time between collisions, the factor r is 1 for a single parabolic band, and departs from it where bands are warped or where light and heavy carriers conduct together. The sums were taken on a mesh of 125×75×45. For each carrier, S is the sum of v²(−∂f/∂E) along an axis, in 1/mₑ, and A is that of the slopes times the band's curvature in the plane of two axes, in 1/mₑ². For a field along axis 3, r₃ = A₁₂/(S₁S₂), and likewise for the others. None is given where the carriers would have to move along an axis with a mass over 3, since they would hop. A time that changes with energy would raise r. The fit and these sums took 3 s on 16 CPUs (AMD EPYC).

For holes, axes 1, 2 and 3 lie along [−1 0 0], [0 1 0] and [0 0 −1].

| T (K) | Per cm³ | S₁ | S₂ | S₃ | A₂₃ | A₁₃ | A₁₂ | r₃ |
| --- | --- | --- | --- | --- | --- | --- | --- | --- |
| 300 | 10¹⁷ | 0.5576 | 0.5395 | 2.982×10⁻⁴ | 1.495×10⁻⁵ | 1.405×10⁻⁴ | 0.2716 | 0.90 |
| 300 | 10¹⁹ | 0.5575 | 0.5375 | 3.004×10⁻⁴ | 1.516×10⁻⁵ | 1.407×10⁻⁴ | 0.2703 | 0.90 |
| 300 | 10²⁰ | 0.5566 | 0.5193 | 3.195×10⁻⁴ | 1.776×10⁻⁵ | 1.412×10⁻⁴ | 0.2591 | 0.90 |
| 600 | 10¹⁷ | 0.4348 | 0.4140 | 3.823×10⁻⁴ | 4.986×10⁻⁵ | −3.369×10⁻⁵ | 0.1692 | 0.94 |
| 600 | 10¹⁹ | 0.4341 | 0.4133 | 3.828×10⁻⁴ | 5.007×10⁻⁵ | −3.471×10⁻⁵ | 0.1686 | 0.94 |
| 600 | 10²⁰ | 0.4274 | 0.4068 | 3.870×10⁻⁴ | 5.189×10⁻⁵ | −4.415×10⁻⁵ | 0.1633 | 0.94 |
| 900 | 10¹⁷ | 0.3244 | 0.3319 | 3.629×10⁻⁴ | 4.667×10⁻⁵ | −7.192×10⁻⁵ | 0.1062 | 0.99 |
| 900 | 10¹⁹ | 0.3238 | 0.3315 | 3.629×10⁻⁴ | 4.669×10⁻⁵ | −7.228×10⁻⁵ | 0.1058 | 0.99 |
| 900 | 10²⁰ | 0.3186 | 0.3276 | 3.629×10⁻⁴ | 4.684×10⁻⁵ | −7.540×10⁻⁵ | 0.1027 | 0.98 |

For electrons, axes 1, 2 and 3 lie along [0 −1 0], (0.97, 0.00, −0.26) and [1 0 1].

| T (K) | Per cm³ | S₁ | S₂ | S₃ | A₂₃ | A₁₃ | A₁₂ | r₁ | r₂ | r₃ |
| --- | --- | --- | --- | --- | --- | --- | --- | --- | --- | --- |
| 300 | 10¹⁷ | 1.737 | 1.443 | 0.9781 | 1.414 | 1.700 | 2.506 | 1.00 | 1.00 | 1.00 |
| 300 | 10¹⁹ | 1.732 | 1.437 | 0.9650 | 1.391 | 1.672 | 2.489 | 1.00 | 1.00 | 1.00 |
| 300 | 10²⁰ | 1.711 | 1.389 | 0.8329 | 1.164 | 1.427 | 2.377 | 1.01 | 1.00 | 1.00 |
| 600 | 10¹⁷ | 1.694 | 1.381 | 0.8043 | 1.126 | 1.374 | 2.344 | 1.02 | 1.01 | 1.00 |
| 600 | 10¹⁹ | 1.691 | 1.377 | 0.7916 | 1.104 | 1.350 | 2.332 | 1.02 | 1.01 | 1.00 |
| 600 | 10²⁰ | 1.662 | 1.337 | 0.6752 | 0.9151 | 1.135 | 2.226 | 1.02 | 1.01 | 1.00 |
| 900 | 10¹⁷ | 1.641 | 1.323 | 0.6435 | 0.8697 | 1.080 | 2.180 | 1.04 | 1.02 | 1.00 |
| 900 | 10¹⁹ | 1.638 | 1.319 | 0.6339 | 0.8542 | 1.062 | 2.170 | 1.04 | 1.02 | 1.00 |
| 900 | 10²⁰ | 1.611 | 1.289 | 0.5504 | 0.7215 | 0.9094 | 2.085 | 1.05 | 1.03 | 1.00 |

### Limits

A mass's error bar is its largest change when a tenth of the k-points is left out of the fit. That covers the sampling alone, and not the functional or the model. Along [0 0 1] the holes' mass is over 3, so their motion that way would be by hopping, and band transport's values along it aren't to be believed. Spin–orbit coupling is left out of S1, though heavy elements make up much of a band edge in the run that relaxed the cell, so that side's mass is uncertain. No Boltzmann mobility is given. It would need the static permittivity and the elastic constants of this cell from DFT. Whether the crystal can be doped is a question for its defects.
